# Simulated properties of Li2Pb3XeO9, polymorph S667

The nominal charges in Li2Pb3XeO9 are Li +1, Pb +4, Xe +4 and O -2. A structure search gave the polymorphs and their orderings their names. “The learned potential” is the interatomic potential of that search. Our DFT code, like VASP, is a plane-wave DFT code. r²SCAN+EpsX is a hybrid whose share of exact exchange is set by the crystal's calculated ε∞. These logs supplement a report on the compound, whose other calculations supply the inputs that aren't derived here.

S667, an ordered state, as relaxed in r²SCAN+rVV10 with no U, in fractional coordinates:
P1; a 5.489, b 8.081, c 13.760, α 84.1, β 80.0, γ 72.9
Li 0.997 0.003 0.007
Li 0.594 0.204 0.116
Li 0.517 0.511 0.006
Li 0.113 0.712 0.112
Pb 0.555 0.859 0.060
Pb 0.684 0.226 0.856
Pb 0.022 0.016 0.242
Pb 0.056 0.358 0.061
Pb 0.089 0.697 0.878
Pb 0.429 0.493 0.265
Xe 0.572 0.887 0.682
Xe 0.192 0.415 0.630
O 0.366 0.759 0.194
O 0.743 0.960 0.926
O 0.816 0.256 0.992
O 0.829 0.935 0.134
O 0.800 0.677 0.354
O 0.840 0.169 0.484
O 0.793 0.320 0.457
O 0.738 0.683 0.443
O 0.283 0.101 0.108
O 0.793 0.315 0.195
O 0.319 0.400 0.927
O 0.283 0.781 0.985
O 0.294 0.460 0.130
O 0.470 0.044 0.363
O 0.180 0.833 0.525
O 0.185 0.789 0.443
O 0.373 0.166 0.415
O 0.829 0.615 0.013
Li has 4 or 5 O at 1.94–2.24 Å; Pb has 3 to 6 O at 2.12–2.46 Å; O–O contacts of 1.21–1.22 Å.
By those neighbours, the Li polyhedra share corners and edges with one another and form chains; the Pb polyhedra share corners and edges with one another and form sheets; no two Xe share an anion. All the bonds between cations and anions together form isolated groups and sheets.

A calculation below may use another cell or other axes, or relax the structure again.

## Magnetism of Li2Pb3XeO9, polymorph S667

These runs are our DFT code's, and start from VASP's structure. Unless another functional is named they are based on r²SCAN, with a Hubbard U where the polymorph has one.

These runs look for the magnetic ground state. They fix a Hubbard U, try several fillings of the open shells, and go on to compare spin orders where there are any to compare.

Starting structure, polymorph S667, as r²SCAN+rVV10 relaxed it
atoms  volume (Å³ an atom)
30     19.127

The state that goes on, after relaxation of the cell and atoms in r²SCAN+D4, polymorph S667
state    atoms  volume (Å³ an atom)  space group  E (eV)        gap (eV)  moments (μB)
start 1  30     19.814               P1           -93390.67495  0.639     O |m| 0.00 to 0.57

The primitive cell to which the supercells and wavevectors below refer, and its spins, polymorph S667
a =   5.4940  -0.0024   0.1894  (Å; length 5.497)
b =   2.3908   7.7120  -0.1083  (Å; length 8.075)
c =  -2.7675  -0.3113  13.9397  (Å; length 14.215)
element  fractional position   moment (μB)
O        0.1945 0.3260 0.3538  +0.56
O        0.1630 0.8331 0.4854  +0.57
O        0.5303 0.9473 0.3578  +0.56
O        0.8204 0.1788 0.5214  +0.56

Collinear spin orders in r²SCAN, polymorph S667, with each oxygen molecule as one spin at its centre: the lowest 14 of 58, each against parallel spins in its own supercell (rows of the matrix on the primitive cell)
supercell    spins         above parallel (meV a primitive cell)  gap (eV)
100/010/002  udduduud      -19.858                                0.69
100/010/001  uddu          -19.856                                0.69
100/011/003  uduuduududdd  -14.595                                0.67
101/011/002  udddduuu      -14.316                                0.74
101/011/003  uduuduuddudd  -12.773                                0.69
101/010/002  ududdudu      -11.916                                0.73
100/020/001  uuuudddd      -10.753                                0.63
100/020/001  uduududd      -10.727                                0.73
101/012/003  uuuuudddddud  -10.536                                0.68
101/010/002  uuuddddu      -10.334                                0.70
101/010/003  uuuddudduddu  -9.998                                 0.65
101/012/003  uuuddduuuddd  -9.360                                 0.68
110/020/001  uduududd      -9.214                                 0.71
101/011/002  uduududd      -9.213                                 0.71

The order that is called the lowest from here on, polymorph S667
uddu in 100/010/001
It lies 0.002 meV a primitive cell above udduduud in 100/010/002, and is taken because a near-tie goes to the earlier supercell in a fixed list, and to parallel spins.

Our DFT code, HSE06, polymorph S667, the lowest order, run in supercell 100/010/002
Crystal: 60 atoms, lattice volume = 1188.835 Å³
Magnetization: 0.0000 μB (220.0000 up, 220.0000 down)
Absolute magnetization: 16.3763 μB (∫|ρ↑−ρ↓|, with the PAW one-centre terms)
E sigma→0 (E₀):  -186548.990037 eV

Our DFT code, HSE06, polymorph S667, a rival (udduduud in 100/010/002), run in supercell 100/010/002
Crystal: 60 atoms, lattice volume = 1188.835 Å³
Magnetization: 0.0000 μB (220.0000 up, 220.0000 down)
Absolute magnetization: 16.3766 μB (∫|ρ↑−ρ↓|, with the PAW one-centre terms)
E sigma→0 (E₀):  -186548.990038 eV

That rival above the lowest order, polymorph S667. It is the closest among the orders that fit one supercell with the lowest, kept their moments before the hybrid and differ from it in the fitted pairs' alignments. The hybrid's difference is rounded to a hundredth of a meV
functional  meV a primitive cell
r²SCAN      -0.002
HSE06       -0.000

No Monte Carlo for polymorph S667, as the fit doesn't determine the couplings: it misses an order that is left out by over two fifths of the rms energy
range of the orders' energies, a spin, over k_B (K): 99.9

The lowest order after its own relaxation in r²SCAN+D4, polymorph S667
state         atoms  volume (Å³ an atom)  space group  E (eV)        gap (eV)  moments (μB)
lowest order  30     19.965               P1           -93390.78513  0.615     O |m| 0.00 to 0.56



Our DFT code, the lowest of the runs with spin–orbit coupling, polymorph S667. Fully relativistic potentials give this energy a zero of its own
Magnetization: |M| = 0.0036 μB,  M = (+0.0004, +0.0012, -0.0034) μB
E sigma→0 (E₀):  -93188.880014 eV

Our DFT code, high-frequency dielectric tensor by linear response in HSE06, polymorph S667, and the hybrid's share of exact exchange
  3.147   -0.093   -0.015
 -0.093    3.343   -0.065
 -0.015   -0.065    3.059
3 / trace = 3 / 9.549 = 0.314
Our DFT code warned that the k-mesh looks too coarse for this response.

### Limits

An order is the lowest only among the collinear ones that were tried, and on the one state of the open shells that they started from. Any temperature is for classical spins with fitted couplings. For an open f shell that isn't half filled, those leave out the shell's large anisotropy, and the temperature is no prediction.

## Charges and bonding of Li2Pb3XeO9 in polymorph S667

It is one ordered structure, in space group P1.

Bader's analysis divides space at the surfaces across which the electron density has no gradient, so that each nucleus has a basin. The basins were found in the density of all electrons, rebuilt from the projector-augmented waves, with the weights of Yu and Trinkle in critic2. The smooth valence density was then added up in them, since a grid can't resolve the cusps at the nuclei.

The cell has 30 atoms, and these vectors in Å, which fix the axes x, y and z and all fractional coordinates: a₁ = (5.4863, -0.0063, 0.1684); a₂ = (2.3837, 7.7200, -0.1416); a₃ = (2.6859, -0.3721, 13.6359). The density is that of r²SCAN+rVV10 in VASP at 600 eV, on a 4×2×2 mesh of k-points, and is tabulated on a grid of 96×144×240 points. No Hubbard U is added. The spins are in the lowest collinear order that was found for a cell of 30 atoms, with opposed sublattices.

```
       N       E                     dE             d eps       ncg     rms          rms(c)
DAV:   1     0.462225996293E+04    0.46223E+04   -0.11267E+05  8824   0.239E+03
DAV:   2     0.914620672789E+03   -0.37076E+04   -0.34752E+04  8064   0.101E+03
DAV:   3    -0.301791610580E+03   -0.12164E+04   -0.11400E+04  9016   0.592E+02
DAV:   4    -0.605914153199E+03   -0.30412E+03   -0.29546E+03 12552   0.347E+02
DAV:   5    -0.626683332969E+03   -0.20769E+02   -0.19907E+02 12584   0.947E+01
DAV:   6    -0.627988684060E+03   -0.13054E+01   -0.12719E+01 12936   0.218E+01    0.360E+01
DAV:   7    -0.536201781377E+03    0.91787E+02   -0.92746E+01 11528   0.655E+01    0.229E+01
DAV:   8    -0.531660547066E+03    0.45412E+01   -0.29558E+01 13040   0.277E+01    0.168E+01
DAV:   9    -0.530723939460E+03    0.93661E+00   -0.49918E+00 12888   0.138E+01    0.124E+01
DAV:  10    -0.529757956552E+03    0.96598E+00   -0.22576E+00 12672   0.999E+00    0.765E+00
DAV:  11    -0.529114195907E+03    0.64376E+00   -0.14693E+00 11696   0.865E+00    0.175E+00
DAV:  12    -0.529039351310E+03    0.74845E-01   -0.46703E-01 12008   0.448E+00    0.126E+00
DAV:  13    -0.528974605212E+03    0.64746E-01   -0.76775E-02 12256   0.194E+00    0.748E-01
DAV:  14    -0.528881009611E+03    0.93596E-01   -0.92294E-02 12528   0.272E+00    0.530E-01
DAV:  15    -0.528854184299E+03    0.26825E-01   -0.89083E-02 11944   0.209E+00    0.365E-01
DAV:  16    -0.528851949537E+03    0.22348E-02   -0.28538E-02 12096   0.108E+00    0.225E-01
DAV:  17    -0.528852505197E+03   -0.55566E-03   -0.59647E-03 11736   0.507E-01    0.125E-01
DAV:  18    -0.528852903610E+03   -0.39841E-03   -0.97817E-04 10880   0.249E-01    0.799E-02
DAV:  19    -0.528853102326E+03   -0.19872E-03   -0.61331E-04  9584   0.163E-01    0.434E-02
DAV:  20    -0.528853204082E+03   -0.10176E-03   -0.21067E-04 10720   0.119E-01    0.271E-02
DAV:  21    -0.528853217210E+03   -0.13128E-04   -0.93980E-05 10136   0.754E-02    0.157E-02
DAV:  22    -0.528853219541E+03   -0.23308E-05   -0.23928E-05  6592   0.411E-02
   1 F= -.52885322E+03 E0= -.52885322E+03  d E =-.104563E-24  mag=    -0.0000
```

This is critic2's table, with the atoms in order of atomic number. Volumes are in bohr³, each of 0.14818 Å³. The last column has the valence electrons in each basin, and the columns cp, ncp and mult, which label the sites, aren't used. Nor are Pop and Lap, the sums of the whole density and its Laplacian, which the cusps spoil.

```
* Integrated atomic properties
# Integrable properties 1 to 4
# Id   cp   ncp   Name  Z   mult     Volume            Pop             Lap          electrons
  1    1    1      Li   3   --   2.11814210E+01  2.11146233E+00  7.55210084E-02  2.11187132E+00
  2    2    2      Li   3   --   2.19621268E+01  2.10456221E+00 -2.76638885E-01  2.10459799E+00
  3    3    3      Li   3   --   2.20154562E+01  2.10468505E+00  2.77321143E-01  2.10488785E+00
  4    4    4      Li   3   --   2.10410613E+01  2.11136101E+00 -2.78097993E-01  2.11160982E+00
  5    5    5      O    8   --   1.06701530E+02  9.18665551E+00 -1.37924384E-02  7.20300024E+00
  6    6    6      O    8   --   1.10518999E+02  9.20968507E+00  5.82409167E-02  7.21783816E+00
  7    7    7      O    8   --   1.09535893E+02  9.31297350E+00 -3.72550743E-02  7.31329713E+00
  8    8    8      O    8   --   1.11246569E+02  9.32598343E+00  6.39074591E-02  7.34209822E+00
  9    9    9      O    8   --   1.06820336E+02  8.04529612E+00 -9.33981036E-02  6.04271294E+00
  10   10   10     O    8   --   1.14465929E+02  8.02061614E+00 -7.04271570E-03  6.02282875E+00
  11   11   11     O    8   --   1.14522027E+02  8.04138250E+00  2.13351626E-01  6.02868766E+00
  12   12   12     O    8   --   1.10698530E+02  7.99776100E+00 -6.41973539E-02  6.00932956E+00
  13   13   13     O    8   --   1.01371178E+02  9.21756389E+00  3.53885409E-01  7.22684484E+00
  14   14   14     O    8   --   1.15169710E+02  9.23193922E+00  3.88684779E-01  7.22699275E+00
  15   15   15     O    8   --   1.17979617E+02  9.21506965E+00 -5.18987678E-02  7.24017210E+00
  16   16   16     O    8   --   1.18904949E+02  9.33082275E+00  1.23525245E-01  7.35146760E+00
  17   17   17     O    8   --   1.08496166E+02  9.31506547E+00  6.96795740E-01  7.30980701E+00
  18   18   18     O    8   --   1.02820757E+02  8.07765447E+00  2.27106478E-01  6.05996304E+00
  19   19   19     O    8   --   1.13053251E+02  8.05297364E+00  1.18091598E-01  6.02559174E+00
  20   20   20     O    8   --   1.00148570E+02  8.02634949E+00  6.29679965E-03  6.04321152E+00
  21   21   21     O    8   --   1.07901969E+02  8.05102175E+00  4.76001835E-02  6.04978360E+00
  22   22   22     O    8   --   1.03285527E+02  9.23336510E+00 -6.99592004E-01  7.23170347E+00
  23   23   23     Xe   54  --   3.91771827E+02  5.23099730E+01 -2.92499090E-01  7.98303279E+00
  24   24   24     Xe   54  --   3.97096456E+02  5.36142101E+01  1.62571583E-01  7.98746329E+00
  25   25   25     Pb   82  --   9.70097730E+01  7.77890234E+01 -3.06160279E-01  1.39134270E+01
  26   26   26     Pb   82  --   2.55151940E+02  7.58866417E+01 -3.71289399E-02  1.47726901E+01
  27   27   27     Pb   82  --   1.69366713E+02  7.81144717E+01 -1.82834082E-01  1.46515835E+01
  28   28   28     Pb   82  --   9.55882133E+01  7.49113072E+01 -1.40720902E-01  1.38902328E+01
  29   29   29     Pb   82  --   2.08983079E+02  7.94817209E+01  1.93928103E-01  1.47235654E+01
  30   30   30     Pb   82  --   1.97509841E+02  7.81149298E+01 -5.25571443E-01  1.46997080E+01
------------------------------------------------------------------------------------------------
  Sum                            3.87231942E+03  7.35546527E+02  8.61200000E-12  2.32000000E+02
```

critic2 took 13.0 s, reading the grids included, with 16 threads (AMD EPYC).

The basins hold 232.000 of the cell's 232 valence electrons, and fill 573.82 of its 573.82 Å³. An atom's charge is the valence count that the calculation gives it, less the electrons N in its basin. Its radius is that of a sphere of the basin's volume.

The moments are sums of VASP's spin density in soft-edged spheres round the atoms, as large as can be without overlapping (radii O 0.55 Å). They miss the spin between the spheres, so they can lie below VASP's projected moments.

| Site | Atoms | Fractional position | Valence | N | Charge (e) | Volume (Å³) | Radius (Å) | Moment in a sphere (μB) |
| --- | --- | --- | --- | --- | --- | --- | --- | --- |
| Li1 | 1 | 0.995 0.997 0.007 | 3 | 2.112 | +0.888 | 3.14 | 0.91 | 0.00 |
| Li2 | 1 | 0.290 0.796 0.116 | 3 | 2.105 | +0.895 | 3.25 | 0.92 | 0.00 |
| Li3 | 1 | 0.477 0.489 0.006 | 3 | 2.105 | +0.895 | 3.26 | 0.92 | 0.00 |
| Li4 | 1 | 0.775 0.288 0.112 | 3 | 2.112 | +0.888 | 3.12 | 0.91 | 0.00 |
| Pb1 | 1 | 0.385 0.141 0.060 | 16 | 13.913 | +2.087 | 14.38 | 1.51 | 0.00 |
| Pb2 | 1 | 0.460 0.774 0.856 | 16 | 14.773 | +1.227 | 37.81 | 2.08 | 0.00 |
| Pb3 | 1 | 0.736 0.984 0.242 | 16 | 14.652 | +1.348 | 25.10 | 1.82 | 0.00 |
| Pb4 | 1 | 0.883 0.642 0.061 | 16 | 13.890 | +2.110 | 14.16 | 1.50 | 0.00 |
| Pb5 | 1 | 0.033 0.303 0.878 | 16 | 14.724 | +1.276 | 30.97 | 1.95 | 0.00 |
| Pb6 | 1 | 0.306 0.507 0.265 | 16 | 14.700 | +1.300 | 29.27 | 1.91 | 0.00 |
| Xe1 | 1 | 0.746 0.113 0.682 | 8 | 7.983 | +0.017 | 58.05 | 2.40 | 0.00 |
| Xe2 | 1 | 0.179 0.585 0.630 | 8 | 7.987 | +0.013 | 58.84 | 2.41 | 0.00 |
| O1 | 1 | 0.440 0.241 0.194 | 6 | 7.203 | -1.203 | 15.81 | 1.56 | -0.01 |
| O2 | 1 | 0.330 0.040 0.926 | 6 | 7.218 | -1.218 | 16.38 | 1.58 | 0.00 |
| O3 | 1 | 0.191 0.744 0.992 | 6 | 7.313 | -1.313 | 16.23 | 1.57 | 0.00 |
| O4 | 1 | 0.036 0.065 0.134 | 6 | 7.342 | -1.342 | 16.49 | 1.58 | 0.00 |
| O5 | 1 | 0.846 0.323 0.354 | 6 | 6.043 | -0.043 | 15.83 | 1.56 | +0.57 |
| O6 | 1 | 0.675 0.831 0.484 | 6 | 6.023 | -0.023 | 16.96 | 1.59 | -0.58 |
| O7 | 1 | 0.750 0.680 0.457 | 6 | 6.029 | -0.029 | 16.97 | 1.59 | -0.57 |
| O8 | 1 | 0.820 0.317 0.443 | 6 | 6.009 | -0.009 | 16.40 | 1.58 | +0.58 |
| O9 | 1 | 0.609 0.899 0.108 | 6 | 7.227 | -1.227 | 15.02 | 1.53 | 0.00 |
| O10 | 1 | 0.012 0.685 0.195 | 6 | 7.227 | -1.227 | 17.07 | 1.60 | 0.00 |
| O11 | 1 | 0.754 0.600 0.927 | 6 | 7.240 | -1.240 | 17.48 | 1.61 | 0.00 |
| O12 | 1 | 0.732 0.219 0.985 | 6 | 7.351 | -1.351 | 17.62 | 1.61 | 0.00 |
| O13 | 1 | 0.576 0.540 0.130 | 6 | 7.310 | -1.310 | 16.08 | 1.57 | 0.00 |
| O14 | 1 | 0.167 0.956 0.363 | 6 | 6.060 | -0.060 | 15.24 | 1.54 | -0.56 |
| O15 | 1 | 0.294 0.167 0.525 | 6 | 6.026 | -0.026 | 16.75 | 1.59 | +0.57 |
| O16 | 1 | 0.372 0.211 0.443 | 6 | 6.043 | -0.043 | 14.84 | 1.52 | +0.57 |
| O17 | 1 | 0.212 0.834 0.415 | 6 | 6.050 | -0.050 | 15.99 | 1.56 | -0.56 |
| O18 | 1 | 0.158 0.385 0.013 | 6 | 7.232 | -1.232 | 15.31 | 1.54 | 0.00 |

For an error bar the charges were found again in r²SCAN with lighter settings: 500 eV, a 2×2×1 mesh, a grid of 80×120×192 points and no rVV10.

```
* Integrated atomic properties
# Integrable properties 1 to 4
# Id   cp   ncp   Name  Z   mult     Volume            Pop             Lap          electrons
  1    1    1      Li   3   --   2.13979578E+01  2.11143544E+00  3.56080487E-01  2.11245554E+00
  2    2    2      Li   3   --   2.21372720E+01  2.10419342E+00 -6.27516113E-02  2.10486162E+00
  3    3    3      Li   3   --   2.21887551E+01  2.10561998E+00  3.77155076E-02  2.10518644E+00
  4    4    4      Li   3   --   2.12342588E+01  2.11116767E+00  3.67193713E-01  2.11213179E+00
  5    5    5      O    8   --   1.06582490E+02  9.25504733E+00  4.78277859E-01  7.20356973E+00
  6    6    6      O    8   --   1.10417586E+02  9.23257228E+00  1.44287040E-01  7.21865146E+00
  7    7    7      O    8   --   1.09527413E+02  9.27118934E+00  2.50458271E-01  7.31289574E+00
  8    8    8      O    8   --   1.11037579E+02  9.37967787E+00  3.38153256E-01  7.34153080E+00
  9    9    9      O    8   --   1.06992213E+02  8.05761594E+00  9.13291430E-02  6.04308794E+00
  10   10   10     O    8   --   1.14530938E+02  8.12481944E+00  7.16512373E-02  6.02345734E+00
  11   11   11     O    8   --   1.14559466E+02  8.01306031E+00  7.56334740E-02  6.02854907E+00
  12   12   12     O    8   --   1.10807940E+02  8.02986324E+00  1.25483510E-02  6.00976307E+00
  13   13   13     O    8   --   1.01533182E+02  9.22928564E+00 -1.36974003E+00  7.22823641E+00
  14   14   14     O    8   --   1.15094133E+02  9.21322899E+00 -1.99567182E-01  7.22689833E+00
  15   15   15     O    8   --   1.17953302E+02  9.28065377E+00  8.88655449E-01  7.24072894E+00
  16   16   16     O    8   --   1.18851206E+02  9.35275673E+00  5.69714859E-02  7.35174227E+00
  17   17   17     O    8   --   1.08456530E+02  9.37876903E+00 -5.09927795E-01  7.30915702E+00
  18   18   18     O    8   --   1.03033868E+02  8.05249331E+00 -2.45887122E-01  6.06004642E+00
  19   19   19     O    8   --   1.12921673E+02  8.02568373E+00 -8.48075333E-02  6.02551582E+00
  20   20   20     O    8   --   1.00245239E+02  8.07704845E+00  1.67769272E-02  6.04334450E+00
  21   21   21     O    8   --   1.08127034E+02  8.11788993E+00 -1.22923723E-01  6.05260216E+00
  22   22   22     O    8   --   1.03518987E+02  9.19704540E+00  4.57932772E-01  7.23354689E+00
  23   23   23     Xe   54  --   3.92261952E+02  5.24830824E+01 -4.17163010E-01  7.98417302E+00
  24   24   24     Xe   54  --   3.96910048E+02  5.29588609E+01 -1.66447808E+00  7.98769666E+00
  25   25   25     Pb   82  --   9.71170187E+01  7.70558221E+01 -6.23489785E-01  1.39135280E+01
  26   26   26     Pb   82  --   2.54628752E+02  8.03395600E+01 -9.12051313E-02  1.47697841E+01
  27   27   27     Pb   82  --   1.68865446E+02  7.82232528E+01  6.56692248E-02  1.46481248E+01
  28   28   28     Pb   82  --   9.58310201E+01  7.53395698E+01 -3.46568273E-01  1.38914952E+01
  29   29   29     Pb   82  --   2.08521795E+02  7.38607306E+01  3.57916226E-01  1.47206438E+01
  30   30   30     Pb   82  --   1.97034359E+02  7.87779393E+01  1.67125886E+00  1.46965929E+01
------------------------------------------------------------------------------------------------
  Sum                            3.87231942E+03  7.34759935E+02  4.25837143E-12  2.31999998E+02
```

critic2 took 8.7 s, reading the grids included, with 16 threads (AMD EPYC).

Then they were found with those settings in the hybrid HSE06.

```
       N       E                     dE             d eps       ncg     rms          rms(c)
DAV:   1    -0.193448939425E+03   -0.19345E+03   -0.14777E+01  2788   0.603E+01    0.388E+00
DAV:   2    -0.193403260251E+03    0.45679E-01   -0.12848E+00  3500   0.994E+00    0.336E+00
DAV:   3    -0.193265141095E+03    0.13812E+00   -0.21032E-01  3408   0.677E+00    0.243E+00
DAV:   4    -0.193212794756E+03    0.52346E-01   -0.93883E-02  3412   0.445E+00    0.172E+00
DAV:   5    -0.193192570568E+03    0.20224E-01   -0.33676E-02  3068   0.240E+00    0.122E+00
DAV:   6    -0.193183907948E+03    0.86626E-02   -0.11942E-02  2476   0.133E+00    0.879E-01
DAV:   7    -0.193179938073E+03    0.39699E-02   -0.61773E-03  2440   0.787E-01    0.638E-01
DAV:   8    -0.193177844668E+03    0.20934E-02   -0.18669E-03  1676   0.507E-01    0.473E-01
DAV:   9    -0.193176546929E+03    0.12977E-02   -0.12456E-03  1408   0.349E-01    0.350E-01
DAV:  10    -0.193175710351E+03    0.83658E-03   -0.89570E-04  1308   0.253E-01    0.260E-01
DAV:  11    -0.193175164046E+03    0.54630E-03   -0.91898E-04  1288   0.220E-01    0.193E-01
DAV:  12    -0.193174774971E+03    0.38907E-03   -0.61919E-04  1240   0.202E-01    0.144E-01
DAV:  13    -0.193174491396E+03    0.28358E-03   -0.53527E-04  1216   0.206E-01    0.108E-01
DAV:  14    -0.193174292345E+03    0.19905E-03   -0.50620E-04  1200   0.168E-01
   1 F= -.19317429E+03 E0= -.19317429E+03  d E =-.563762-105  mag=     0.0000
```

```
* Integrated atomic properties
# Integrable properties 1 to 4
# Id   cp   ncp   Name  Z   mult     Volume            Pop             Lap          electrons
  1    1    1      Li   3   --   2.15789123E+01  2.11538533E+00  4.44598159E-01  2.11582992E+00
  2    2    2      Li   3   --   2.23075285E+01  2.10741854E+00 -9.67154441E-03  2.10754467E+00
  3    3    3      Li   3   --   2.23549923E+01  2.10878263E+00  2.20049855E-02  2.10774881E+00
  4    4    4      Li   3   --   2.14175163E+01  2.11516702E+00  5.63796586E-01  2.11559869E+00
  5    5    5      O    8   --   1.07924624E+02  9.28745968E+00  4.54913862E-01  7.23459356E+00
  6    6    6      O    8   --   1.11807533E+02  9.26039717E+00  1.18023854E-02  7.24429772E+00
  7    7    7      O    8   --   1.10186547E+02  9.28766141E+00  1.04677607E-01  7.32701291E+00
  8    8    8      O    8   --   1.11687080E+02  9.40039730E+00  3.60232092E-01  7.36046853E+00
  9    9    9      O    8   --   1.07245716E+02  8.04852858E+00  4.01451947E-02  6.03637566E+00
  10   10   10     O    8   --   1.14573003E+02  8.11968087E+00  9.30326563E-02  6.02109363E+00
  11   11   11     O    8   --   1.14499902E+02  8.00558701E+00  5.88286606E-02  6.02391665E+00
  12   12   12     O    8   --   1.10932831E+02  8.02615831E+00  1.29244751E-02  6.00856826E+00
  13   13   13     O    8   --   1.02469126E+02  9.25309252E+00 -1.45661501E+00  7.25027793E+00
  14   14   14     O    8   --   1.16594179E+02  9.24803249E+00 -2.23927545E-01  7.26033924E+00
  15   15   15     O    8   --   1.19500930E+02  9.30943537E+00  8.44138314E-01  7.26729600E+00
  16   16   16     O    8   --   1.19453961E+02  9.36927818E+00 -2.66049640E-03  7.36580822E+00
  17   17   17     O    8   --   1.09139901E+02  9.39841942E+00 -5.64404466E-01  7.32696668E+00
  18   18   18     O    8   --   1.02941045E+02  8.03473429E+00 -2.30375598E-01  6.04430777E+00
  19   19   19     O    8   --   1.12874460E+02  8.01795697E+00 -9.65426936E-02  6.02043342E+00
  20   20   20     O    8   --   1.00068279E+02  8.06852475E+00  2.61555354E-02  6.03726090E+00
  21   21   21     O    8   --   1.07871427E+02  8.10377129E+00 -1.32843133E-01  6.04041302E+00
  22   22   22     O    8   --   1.04417107E+02  9.21936521E+00  2.86076051E-01  7.25369197E+00
  23   23   23     Xe   54  --   3.92580871E+02  5.24863743E+01 -4.54696823E-01  7.99160612E+00
  24   24   24     Xe   54  --   3.96596646E+02  5.29613026E+01 -1.56745536E+00  7.99490912E+00
  25   25   25     Pb   82  --   9.49762355E+01  7.70102233E+01 -4.36414263E-01  1.38673759E+01
  26   26   26     Pb   82  --   2.52981017E+02  8.03094352E+01  6.14753251E-02  1.47376558E+01
  27   27   27     Pb   82  --   1.67374158E+02  7.82038680E+01 -2.90433601E-02  1.46280775E+01
  28   28   28     Pb   82  --   9.36762728E+01  7.52950512E+01 -1.56723964E-01  1.38462615E+01
  29   29   29     Pb   82  --   2.06750480E+02  7.38306865E+01  3.58290439E-01  1.46879639E+01
  30   30   30     Pb   82  --   1.95537132E+02  7.87580683E+01  1.61828192E+00  1.46763039E+01
------------------------------------------------------------------------------------------------
  Sum                            3.87231942E+03  7.34760244E+02  9.05719943E-13  2.31999998E+02
```

The error bar is the root of the sum of the squares of the two changes in each element's mean. It covers the settings and the choice between these two functionals, and not the choice of how to divide space.

| Element | First run (e) | Lighter settings (e) | HSE06 (e) | ± |
| --- | --- | --- | --- | --- |
| Li | +0.892 | +0.891 | +0.888 | 0.003 |
| Pb | +1.558 | +1.560 | +1.593 | 0.033 |
| Xe | +0.015 | +0.014 | +0.007 | 0.007 |
| O | -0.719 | -0.720 | -0.729 | 0.009 |

Hirshfeld's rule divides space otherwise. It shares the density at each point among the atoms in proportion to their free, neutral densities, and usually gives smaller charges. Here it was applied to the smooth valence density of the first run.

```
* Integrated atomic properties
# Integrable properties 1 to 4
# Id   cp   ncp   Name  Z   mult     Volume            Pop             Lap          electrons
  1    1    1      Li   3   --   7.78900307E+01  2.89264469E+00  2.11391426E+00  2.86594860E+00
  2    2    2      Li   3   --   7.10670014E+01  2.89096876E+00  2.22347590E+00  2.86636795E+00
  3    3    3      Li   3   --   7.68853743E+01  2.88615341E+00  2.16514501E+00  2.86164367E+00
  4    4    4      Li   3   --   7.08280624E+01  2.89766516E+00  2.17699551E+00  2.87090890E+00
  5    5    5      O    8   --   6.26967507E+01  8.35224256E+00 -2.27397375E+00  6.36408564E+00
  6    6    6      O    8   --   6.34184117E+01  8.36864105E+00 -2.27950198E+00  6.37237992E+00
  7    7    7      O    8   --   6.04690275E+01  8.39785107E+00 -2.36734045E+00  6.39715066E+00
  8    8    8      O    8   --   6.26973594E+01  8.40984413E+00 -2.34658023E+00  6.42664924E+00
  9    9    9      O    8   --   9.07684148E+01  7.94907799E+00 -4.37327190E-01  5.94656955E+00
  10   10   10     O    8   --   1.09922829E+02  8.00006889E+00 -1.24536088E-01  6.00226594E+00
  11   11   11     O    8   --   1.07013929E+02  8.00776530E+00 -1.81800835E-01  5.99509125E+00
  12   12   12     O    8   --   1.07992068E+02  7.98419496E+00 -1.02001956E-01  5.99577310E+00
  13   13   13     O    8   --   5.73987213E+01  8.31576198E+00 -2.45951119E+00  6.31974694E+00
  14   14   14     O    8   --   6.44156543E+01  8.38638053E+00 -2.28551988E+00  6.37734791E+00
  15   15   15     O    8   --   6.46316723E+01  8.35995546E+00 -2.30359488E+00  6.38082217E+00
  16   16   16     O    8   --   6.36737508E+01  8.40715038E+00 -2.35387130E+00  6.42838660E+00
  17   17   17     O    8   --   6.05038690E+01  8.40238746E+00 -2.36298869E+00  6.39617081E+00
  18   18   18     O    8   --   8.98204217E+01  7.98642901E+00 -4.21926775E-01  5.96876812E+00
  19   19   19     O    8   --   1.10352088E+02  8.04058334E+00 -1.08008064E-01  6.01309595E+00
  20   20   20     O    8   --   9.34764638E+01  7.97541927E+00 -2.55715596E-01  5.99227464E+00
  21   21   21     O    8   --   1.00029775E+02  8.00259933E+00 -2.52186303E-01  6.00134433E+00
  22   22   22     O    8   --   5.75705052E+01  8.32756058E+00 -2.46682252E+00  6.32062260E+00
  23   23   23     Xe   54  --   3.56037074E+02  5.22070569E+01 -1.94957070E-01  7.88231051E+00
  24   24   24     Xe   54  --   3.70600589E+02  5.35427378E+01 -1.10490711E-01  7.91731049E+00
  25   25   25     Pb   82  --   1.65777425E+02  7.92140093E+01  3.66536048E+00  1.53743352E+01
  26   26   26     Pb   82  --   3.20506590E+02  7.66768329E+01  2.08060778E+00  1.55769982E+01
  27   27   27     Pb   82  --   2.31383235E+02  7.90130405E+01  2.74562130E+00  1.55654201E+01
  28   28   28     Pb   82  --   1.66579924E+02  7.63648415E+01  3.71047300E+00  1.53784406E+01
  29   29   29     Pb   82  --   2.73732916E+02  8.03098618E+01  2.22827255E+00  1.55652376E+01
  30   30   30     Pb   82  --   2.64179482E+02  7.89768010E+01  2.57878966E+00  1.55765331E+01
------------------------------------------------------------------------------------------------
  Sum                            3.87231942E+03  7.35546527E+02 -5.30566702E-11  2.32000000E+02
```

critic2 took 29.4 s, reading the grids included, with 16 threads (AMD EPYC).

| Element | Valence | Mean N | Hirshfeld charge (e) | Bader charge (e) |
| --- | --- | --- | --- | --- |
| Li | 3 | 2.866 | +0.134 | +0.892 |
| Pb | 16 | 15.506 | +0.494 | +1.558 |
| Xe | 8 | 7.900 | +0.100 | +0.015 |
| O | 6 | 6.205 | -0.205 | -0.719 |

The nominal charges are oxidation states that were assumed with the composition, and not calculated, so they need not be this structure's. Against them the mean Bader charges are Li +0.89 for +1 (89%), Pb +1.56 for +4 (39%), Xe +0.01 for +4 (0%) and O -0.72 for -2 (36%).

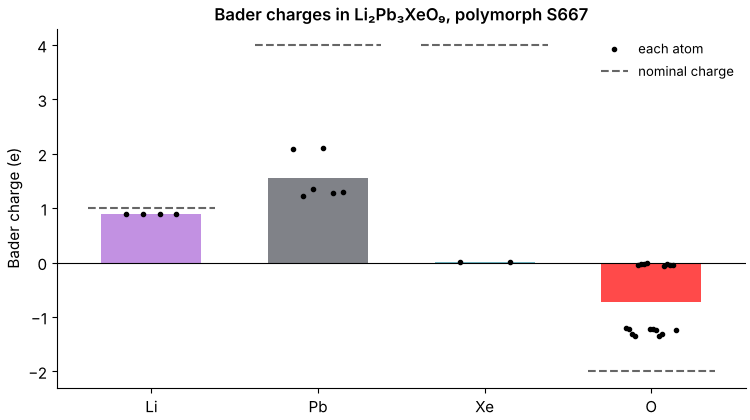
The Bader charge of each atom (dots) and each element's mean (bars), with the assumed nominal charges (dashed).

Neighbours are pairs with no third atom in the sphere that they span, and within 1.2 times either atom's nearest distance, with each distance scaled by the two covalent radii. A contact with under a fifth of the density of the densest one between the same elements is left out, as is one whose line dips twice. Along each pair's straight line the density of all electrons was interpolated, and its least value found. That lies close to the bond critical point of an unbent bond. It is low where closed shells touch, and higher where electrons are shared. Its place divides the distance into two radii.

| Pair | Distance (Å) | In the cell | Least density (e/Å³) | First radius (Å) | Second radius (Å) |
| --- | --- | --- | --- | --- | --- |
| O5–O8 | 1.211 | 1 | 3.704 | 0.61 | 0.61 |
| O6–O7 | 1.211 | 1 | 3.708 | 0.61 | 0.61 |
| O15–O16 | 1.212 | 1 | 3.692 | 0.61 | 0.61 |
| O14–O17 | 1.218 | 1 | 3.636 | 0.61 | 0.61 |
| Pb4–O3 | 2.123 | 1 | 0.687 | 1.13 | 1.00 |
| Pb4–O13 | 2.126 | 1 | 0.682 | 1.13 | 1.00 |
| Pb1–O2 | 2.150 | 1 | 0.655 | 1.14 | 1.01 |
| Pb1–O1 | 2.155 | 1 | 0.646 | 1.14 | 1.01 |
| Pb1–O9 | 2.175 | 1 | 0.607 | 1.15 | 1.02 |
| Pb1–O18 | 2.177 | 1 | 0.605 | 1.15 | 1.02 |
| Pb4–O9 | 2.183 | 1 | 0.595 | 1.16 | 1.03 |
| Pb2–O3 | 2.188 | 1 | 0.577 | 1.16 | 1.03 |
| Pb4–O18 | 2.189 | 1 | 0.587 | 1.16 | 1.03 |
| Pb6–O13 | 2.189 | 1 | 0.576 | 1.16 | 1.03 |
| Pb4–O11 | 2.195 | 1 | 0.591 | 1.16 | 1.03 |
| Pb4–O10 | 2.201 | 1 | 0.584 | 1.17 | 1.03 |
| Pb3–O4 | 2.212 | 1 | 0.547 | 1.17 | 1.04 |
| Pb1–O12 | 2.215 | 1 | 0.555 | 1.17 | 1.04 |
| Pb1–O4 | 2.216 | 1 | 0.554 | 1.17 | 1.04 |
| Pb2–O11 | 2.216 | 1 | 0.551 | 1.17 | 1.04 |
| Pb5–O12 | 2.219 | 1 | 0.539 | 1.18 | 1.04 |
| Pb6–O10 | 2.220 | 1 | 0.546 | 1.18 | 1.04 |
| Pb2–O2 | 2.226 | 1 | 0.537 | 1.18 | 1.05 |
| Pb6–O1 | 2.226 | 1 | 0.536 | 1.18 | 1.05 |
| Pb5–O18 | 2.301 | 1 | 0.464 | 1.22 | 1.08 |
| Pb3–O9 | 2.304 | 1 | 0.461 | 1.22 | 1.08 |
| Pb3–O1 | 2.426 | 1 | 0.350 | 1.29 | 1.14 |
| Pb5–O11 | 2.446 | 1 | 0.335 | 1.30 | 1.15 |
| Pb3–O10 | 2.449 | 1 | 0.333 | 1.30 | 1.15 |
| Pb5–O2 | 2.459 | 1 | 0.326 | 1.30 | 1.16 |
| Li1–O4 | 1.938 | 1 | 0.216 | 0.72 | 1.22 |
| Li4–O12 | 1.943 | 1 | 0.213 | 0.72 | 1.22 |
| Li4–O13 | 1.998 | 1 | 0.183 | 0.74 | 1.26 |
| Li2–O3 | 2.000 | 1 | 0.179 | 0.74 | 1.26 |
| Li1–O3 | 2.001 | 1 | 0.181 | 0.74 | 1.26 |
| Li3–O13 | 2.001 | 1 | 0.178 | 0.74 | 1.26 |
| Li4–O4 | 2.011 | 1 | 0.179 | 0.74 | 1.27 |
| Li1–O12 | 2.018 | 1 | 0.176 | 0.75 | 1.27 |
| Li1–O2 | 2.051 | 1 | 0.161 | 0.76 | 1.29 |
| Li4–O1 | 2.067 | 1 | 0.154 | 0.76 | 1.30 |
| Li3–O11 | 2.086 | 1 | 0.148 | 0.77 | 1.31 |
| Li2–O10 | 2.090 | 1 | 0.146 | 0.77 | 1.32 |
| Li2–O9 | 2.128 | 1 | 0.129 | 0.79 | 1.34 |
| Li3–O18 | 2.138 | 1 | 0.126 | 0.79 | 1.35 |
| Li2–O4 | 2.195 | 1 | 0.114 | 0.81 | 1.38 |
| Li3–O12 | 2.198 | 1 | 0.114 | 0.81 | 1.38 |
| Li3–O3 | 2.230 | 1 | 0.103 | 0.83 | 1.40 |
| Li2–O13 | 2.239 | 1 | 0.101 | 0.83 | 1.41 |
| Li1–Pb1 | 2.942 | 1 | 0.094 | 0.91 | 2.03 |
| Li2–Pb4 | 3.046 | 1 | 0.065 | 0.94 | 2.10 |
| Li3–Pb1 | 3.048 | 1 | 0.066 | 0.94 | 2.10 |
| Li3–Pb4 | 3.048 | 1 | 0.065 | 0.94 | 2.10 |
| Li2–Pb3 | 3.098 | 1 | 0.065 | 0.96 | 2.14 |
| Li3–Pb5 | 3.111 | 1 | 0.065 | 0.96 | 2.15 |
| Li3–Li4 | 2.639 | 1 | 0.074 | 0.98 | 1.66 |
| Li1–Li2 | 2.650 | 1 | 0.075 | 1.70 | 0.95 |
| Li2–Li3 | 2.738 | 1 | 0.061 | 1.04 | 1.70 |
| Xe2–O15 | 3.522 | 1 | 0.041 | 2.01 | 1.51 |
| Xe2–O17 | 3.569 | 1 | 0.032 | 2.07 | 1.50 |
| Pb5–Xe1 | 3.965 | 1 | 0.046 | 1.94 | 2.02 |
| Pb2–Xe1 | 4.057 | 1 | 0.038 | 1.99 | 2.07 |
| Pb5–Xe1 | 4.116 | 1 | 0.035 | 2.02 | 2.10 |
| Pb5–Xe2 | 4.167 | 1 | 0.035 | 2.08 | 2.08 |
| Pb2–Xe2 | 4.276 | 1 | 0.030 | 2.14 | 2.14 |
| Pb2–Xe2 | 4.342 | 1 | 0.024 | 2.13 | 2.21 |
| Xe1–Xe2 | 4.212 | 1 | 0.031 | 2.11 | 2.11 |
| Xe1–Xe2 | 4.331 | 1 | 0.025 | 2.17 | 2.17 |

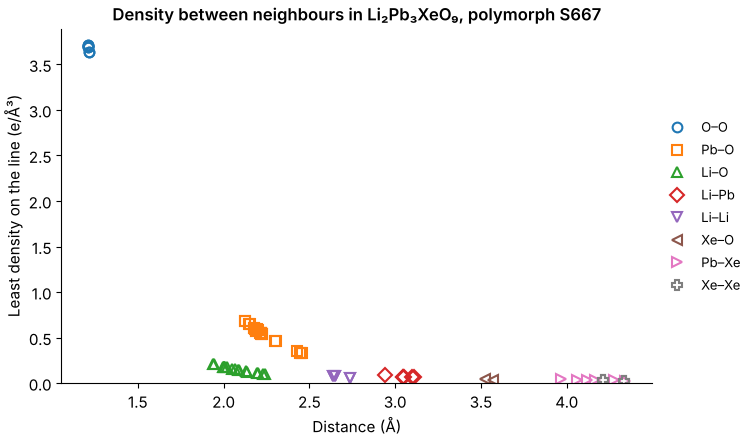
The least electron density on the straight line between each pair of neighbours, against their distance.

This is the density in e/Å³ along the densest contact of each pair of elements, against the share of the way from the first atom to the second.

| Share | O–O, 1.21 Å | Pb–O, 2.12 Å | Li–O, 1.94 Å | Li–Pb, 2.94 Å | Li–Li, 2.65 Å | Xe–O, 3.52 Å | Pb–Xe, 3.96 Å | Xe–Xe, 4.21 Å |
| --- | --- | --- | --- | --- | --- | --- | --- | --- |
| 0.15 | 15.1 | 58.2 | 4.14 | 0.962 | 1.45 | 8.95 | 7.65 | 3.76 |
| 0.20 | 7.17 | 22.2 | 1.61 | 0.276 | 0.441 | 2.34 | 2.23 | 1.27 |
| 0.25 | 5.57 | 11.7 | 0.675 | 0.12 | 0.165 | 1.12 | 0.798 | 0.651 |
| 0.30 | 4.9 | 5.9 | 0.332 | 0.0946 | 0.0964 | 0.645 | 0.347 | 0.326 |
| 0.35 | 4.39 | 2.95 | 0.224 | 0.0988 | 0.0828 | 0.363 | 0.167 | 0.157 |
| 0.40 | 4.01 | 1.58 | 0.226 | 0.111 | 0.0819 | 0.198 | 0.0876 | 0.0758 |
| 0.45 | 3.79 | 0.963 | 0.289 | 0.129 | 0.0827 | 0.107 | 0.0537 | 0.0407 |
| 0.50 | 3.71 | 0.726 | 0.407 | 0.157 | 0.082 | 0.0604 | 0.0468 | 0.0312 |
| 0.55 | 3.79 | 0.694 | 0.597 | 0.209 | 0.0796 | 0.0419 | 0.0632 | 0.0409 |
| 0.60 | 4.01 | 0.816 | 0.906 | 0.321 | 0.0761 | 0.0452 | 0.112 | 0.0762 |
| 0.65 | 4.39 | 1.12 | 1.4 | 0.579 | 0.0751 | 0.0786 | 0.218 | 0.158 |
| 0.70 | 4.9 | 1.67 | 2.17 | 1.24 | 0.0882 | 0.175 | 0.423 | 0.328 |
| 0.75 | 5.58 | 2.56 | 3.34 | 3.05 | 0.158 | 0.42 | 0.791 | 0.654 |
| 0.80 | 7.16 | 3.91 | 4.97 | 8.02 | 0.435 | 1.06 | 1.53 | 1.27 |
| 0.85 | 15.1 | 5.67 | 7.03 | 19.9 | 1.45 | 2.58 | 5.03 | 3.76 |

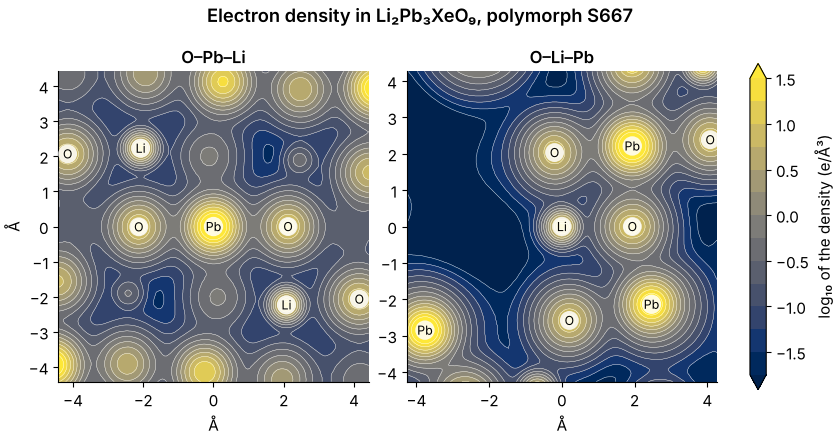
The density of all electrons in planes through O–Pb–Li and O–Li–Pb, with contours a quarter of a decade apart. Atoms within 0.35 Å of a plane are labelled.

The electron localisation function, ELF, is near 1 where electrons pair, 0.5 in a uniform gas, and near 0 between closed shells. It was found from the smooth valence orbitals, as the mean of the two spins', on a grid of 36×48×84 points, so it is only qualitative near a nucleus, and means nothing inside the cores. These are its values along the same lines.

| Share | O–O | Pb–O | Li–O | Li–Pb | Li–Li | Xe–O | Pb–Xe | Xe–Xe |
| --- | --- | --- | --- | --- | --- | --- | --- | --- |
| 0.25 | 0.47 | 0.18 | 0.59 | 0.01 | 0.04 | 0.90 | 0.52 | 0.89 |
| 0.30 | 0.58 | 0.16 | 0.14 | 0.02 | 0.01 | 0.89 | 0.52 | 0.85 |
| 0.35 | 0.68 | 0.23 | 0.00 | 0.04 | 0.02 | 0.86 | 0.50 | 0.74 |
| 0.40 | 0.76 | 0.31 | 0.06 | 0.06 | 0.04 | 0.78 | 0.32 | 0.39 |
| 0.45 | 0.80 | 0.33 | 0.31 | 0.07 | 0.05 | 0.54 | 0.08 | 0.07 |
| 0.50 | 0.82 | 0.30 | 0.61 | 0.09 | 0.05 | 0.14 | 0.04 | 0.02 |
| 0.55 | 0.80 | 0.33 | 0.78 | 0.12 | 0.05 | 0.02 | 0.14 | 0.07 |
| 0.60 | 0.76 | 0.49 | 0.84 | 0.19 | 0.04 | 0.02 | 0.51 | 0.41 |
| 0.65 | 0.69 | 0.69 | 0.86 | 0.30 | 0.02 | 0.13 | 0.78 | 0.74 |
| 0.70 | 0.59 | 0.78 | 0.87 | 0.31 | 0.01 | 0.49 | 0.86 | 0.85 |
| 0.75 | 0.47 | 0.79 | 0.85 | 0.20 | 0.04 | 0.73 | 0.90 | 0.90 |

| Pair | Mean ELF where the density is least |
| --- | --- |
| O–O | 0.82 |
| Pb–O | 0.24 |
| Li–O | 0.02 |
| Li–Pb | 0.02 |
| Li–Li | 0.03 |
| Xe–O | 0.02 |
| Pb–Xe | 0.03 |
| Xe–Xe | 0.02 |

Its maxima above 0.6 that lie over 0.45 Å from every nucleus mark bonding pairs, lone pairs, or the closed outer shell of an anion or a cation. One this close to a heavy atom can lie inside its core. In a void with almost no density the function is unreliable. Those over 0.5 Å beyond the nearest atom's covalent radius aren't listed. This is the highest beside each site.

| Nearest site | ELF | Fractional position | Distance (Å) | Next nearest | Its distance (Å) |
| --- | --- | --- | --- | --- | --- |
| Xe1 | 0.90 | 0.861 0.083 0.619 | 0.94 | O15 | 2.71 |
| Xe2 | 0.90 | 0.250 0.583 0.560 | 0.96 | O17 | 2.82 |
| O17 | 0.90 | 0.306 0.812 0.429 | 0.56 | O14 | 1.59 |
| O8 | 0.90 | 0.889 0.333 0.464 | 0.58 | O5 | 1.61 |
| O6 | 0.90 | 0.611 0.854 0.524 | 0.58 | O7 | 1.59 |
| O15 | 0.90 | 0.222 0.208 0.560 | 0.58 | O16 | 1.64 |
| O14 | 0.90 | 0.194 0.021 0.369 | 0.60 | O17 | 1.62 |
| O16 | 0.90 | 0.306 0.271 0.429 | 0.58 | O15 | 1.58 |
| O5 | 0.90 | 0.778 0.375 0.333 | 0.59 | O8 | 1.63 |
| O7 | 0.90 | 0.806 0.625 0.476 | 0.56 | O6 | 1.60 |
| O18 | 0.88 | 0.250 0.417 0.000 | 0.62 | Li3 | 1.54 |
| O2 | 0.88 | 0.389 0.083 0.905 | 0.58 | Pb1 | 2.20 |
| O1 | 0.87 | 0.389 0.208 0.226 | 0.58 | Pb3 | 2.26 |
| O9 | 0.87 | 0.500 0.875 0.119 | 0.67 | Li2 | 1.48 |
| O10 | 0.87 | 0.917 0.688 0.226 | 0.60 | Pb3 | 2.30 |
| O11 | 0.87 | 0.833 0.604 0.893 | 0.58 | Pb2 | 2.27 |
| O3 | 0.87 | 0.250 0.750 0.024 | 0.61 | Li2 | 1.42 |
| O13 | 0.87 | 0.639 0.458 0.119 | 0.65 | Li4 | 1.36 |
| O4 | 0.87 | 0.000 0.062 0.095 | 0.62 | Li1 | 1.35 |
| O12 | 0.87 | 0.750 0.250 0.024 | 0.64 | Li4 | 1.31 |
| Pb6 | 0.75 | 0.194 0.521 0.393 | 1.74 | O7 | 2.37 |
| Pb2 | 0.71 | 0.500 0.771 0.738 | 1.60 | O2 | 3.22 |
| Pb5 | 0.68 | 0.139 0.271 0.762 | 1.59 | O2 | 3.10 |
| Pb3 | 0.62 | 0.583 0.938 0.333 | 1.47 | O14 | 2.19 |

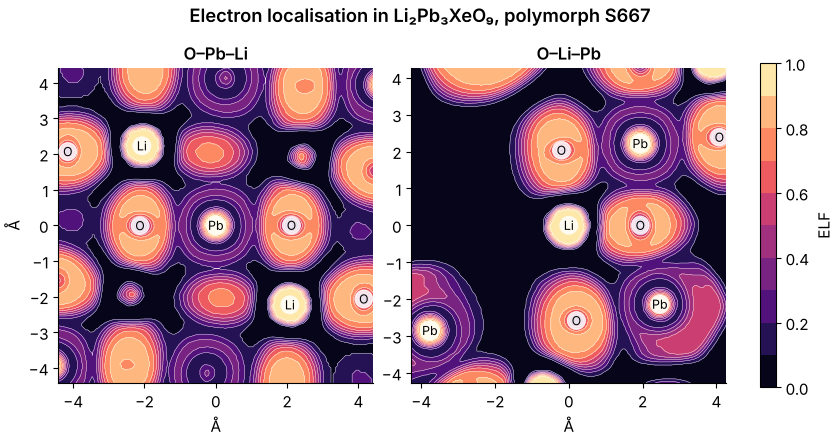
The electron localisation function of the valence electrons in planes through O–Pb–Li and O–Li–Pb. Atoms within 0.35 Å of a plane are labelled, and values inside their cores mean nothing. Any specks or ragged edges where the density is low are numerical noise.

VASP averages an electron's electrostatic energy in the smooth density over a small sphere round each nucleus. Between atoms of one element, a lower energy tends to bind the core electrons more tightly. It isn't a core level, which also feels exchange and correlation, and the true shape of the atom's own shells inside its sphere. So calculated core levels can split by more or less. These are VASP's values in eV, with the atoms in order of atomic number.

```
 average (electrostatic) potential at core
       1 -42.2575       2 -42.6909       3 -42.7029       4 -42.2705       5-122.1184
       6-122.0543       7-121.8640       8-121.5521       9-127.3646      10-127.2820
      11-127.2882      12-127.3042      13-122.4869      14-122.0399      15-121.9896
      16-121.5528      17-121.8882      18-127.2090      19-127.1934      20-127.2421
      21-127.1911      22-122.4833      23 -61.1878      24 -61.2055      25 -59.3173
      26 -59.3906      27 -59.3300      28 -59.2585      29 -59.3315      30 -59.4159
```

| Site | Energy at the core (eV) | Below the element's mean (eV) | Madelung potential of the Bader charges (V) | Of the nominal charges (V) |
| --- | --- | --- | --- | --- |
| Li1 | -42.258 | -0.22 | -14.36 | +3.02 |
| Li2 | -42.691 | +0.21 | -14.06 | -14.14 |
| Li3 | -42.703 | +0.22 | -14.06 | +3.87 |
| Li4 | -42.270 | -0.21 | -14.33 | -13.62 |
| Pb1 | -59.317 | -0.02 | -24.07 | -29.55 |
| Pb2 | -59.391 | +0.05 | -12.21 | +0.27 |
| Pb3 | -59.330 | -0.01 | -13.57 | -56.96 |
| Pb4 | -59.258 | -0.08 | -24.38 | -29.24 |
| Pb5 | -59.331 | -0.01 | -12.82 | +0.25 |
| Pb6 | -59.416 | +0.08 | -12.84 | -57.51 |
| Xe1 | -61.188 | -0.01 | +1.27 | -9.16 |
| Xe2 | -61.206 | +0.01 | +1.70 | -18.27 |
| O1 | -122.118 | -2.22 | +11.25 | +10.93 |
| O2 | -122.054 | -2.28 | +11.29 | +53.18 |
| O3 | -121.864 | -2.48 | +12.31 | +43.79 |
| O4 | -121.552 | -2.79 | +12.51 | +19.57 |
| O5 | -127.365 | +3.03 | +0.83 | -36.20 |
| O6 | -127.282 | +2.94 | +1.46 | -30.85 |
| O7 | -127.288 | +2.95 | +1.51 | -31.57 |
| O8 | -127.304 | +2.97 | +0.94 | -37.03 |
| O9 | -122.487 | -1.85 | +11.63 | +26.90 |
| O10 | -122.040 | -2.30 | +11.45 | +12.10 |
| O11 | -121.990 | -2.35 | +11.49 | +53.04 |
| O12 | -121.553 | -2.79 | +12.54 | +44.62 |
| O13 | -121.888 | -2.45 | +12.37 | +22.88 |
| O14 | -127.209 | +2.87 | +0.96 | -38.75 |
| O15 | -127.193 | +2.85 | +1.34 | -23.20 |
| O16 | -127.242 | +2.90 | +1.57 | -37.26 |
| O17 | -127.191 | +2.85 | +1.37 | -36.64 |
| O18 | -122.483 | -1.86 | +11.62 | +42.53 |

The Madelung potentials are Ewald sums over point charges at the other nuclei. A higher one binds electrons more tightly, but it leaves out the atom's own charge and the shapes of its neighbours, so it need not follow small shifts. Their energy, E = ½ Σ qV, is -6.15 eV per atom with the Bader charges and -15.63 with the nominal ones.

## Inelastic neutron scattering of polymorph S667

The phonons here are calculated in the learned interatomic potential that was used for the structure search.

A neutron that creates a phonon loses that phonon's energy, so the scattering at each momentum transfer Q maps the spectrum. For one mode of angular frequency ω and eigenvector e, the strength is |Σ b·exp(−Q·U·Q/2)·(Q·e)/√m|²·(n + 1)·ħ/(2ω). Σ runs over the primitive cell's N atoms, b is the natural element's coherent scattering length in pymatgen's table, U the atom's mean square displacement, m its mass and n the mode's occupation. The dynamical matrix is taken at Q with the atoms' positions in its phases, so e already holds the phase factor through which the atoms interfere. S(Q, E) is the sum of the strengths in an energy bin, averaged over the directions of Q, and divided by N and by the bin's width. Modes under 0.1 THz are left out.

### Polymorph S667

The phonons are the learned potential's, from a supercell of 1980 atoms. In each of 40 shells of Q, 0.25 1/Å thick, 100 vectors were drawn at random. The table gives S(Q, E) in thousandths of fm² per meV and atom, averaged over ranges of Q in 1/Å. Empty rows are skipped. Below the optical modes the scattering comes from few of the vectors, and is the least sure. Warming fills the low modes, but its thermal factor also weakens every one-phonon line, so the warm spectrum can lie under the cold one at high energies.

| Energy (meV) | 20 K, Q 0 to 2 | 20 K, Q 2 to 4 | 20 K, Q 4 to 6 | 20 K, Q 6 to 8 | 20 K, Q 8 to 10 | 300 K, Q 2 to 10 |
| --- | --- | --- | --- | --- | --- | --- |
| 0.0 to 2.6 | 25.7 | 127.9 | 308.5 | 537.8 | 490.9 | 723.1 |
| 2.6 to 5.2 | 25.3 | 129.2 | 320.8 | 471.1 | 428.3 | 296.9 |
| 5.2 to 7.8 | 17.4 | 93.0 | 222.9 | 337.0 | 337.1 | 205.8 |
| 7.8 to 10.4 | 15.6 | 82.4 | 188.0 | 253.0 | 275.4 | 121.9 |
| 10.4 to 13.0 | 9.7 | 60.1 | 137.2 | 186.9 | 216.2 | 93.9 |
| 13.0 to 15.6 | 8.2 | 48.3 | 107.1 | 146.3 | 171.1 | 65.4 |
| 15.6 to 18.2 | 1.7 | 12.4 | 27.2 | 48.2 | 68.1 | 35.0 |
| 18.2 to 20.8 | 0.6 | 6.1 | 15.5 | 28.2 | 42.1 | 22.0 |
| 20.8 to 23.4 | 0.3 | 4.1 | 10.5 | 14.9 | 25.2 | 12.2 |
| 23.4 to 26.0 | 0.7 | 8.2 | 19.5 | 35.4 | 48.9 | 23.8 |
| 26.0 to 28.6 | 0.8 | 10.3 | 26.6 | 43.7 | 66.7 | 29.1 |
| 28.6 to 31.2 | 1.1 | 9.9 | 25.0 | 44.7 | 65.1 | 27.0 |
| 31.2 to 33.8 | 1.2 | 9.1 | 24.6 | 44.2 | 61.4 | 24.9 |
| 33.8 to 36.4 | 1.6 | 12.7 | 31.3 | 54.5 | 77.7 | 30.6 |
| 36.4 to 39.0 | 0.7 | 4.8 | 12.9 | 21.9 | 31.8 | 12.1 |
| 39.0 to 41.6 | 0.5 | 5.0 | 12.0 | 21.8 | 29.2 | 11.1 |
| 41.6 to 44.1 | 0.8 | 5.3 | 15.1 | 25.3 | 37.2 | 13.2 |
| 44.1 to 46.7 | 1.0 | 6.9 | 17.7 | 29.3 | 46.0 | 15.2 |
| 46.7 to 49.3 | 1.0 | 6.3 | 16.6 | 27.6 | 37.8 | 13.3 |
| 49.3 to 51.9 | 1.1 | 6.1 | 16.3 | 27.1 | 40.2 | 13.0 |
| 51.9 to 54.5 | 0.8 | 4.4 | 9.7 | 18.4 | 24.7 | 8.2 |
| 54.5 to 57.1 | 0.3 | 2.5 | 6.9 | 11.2 | 16.5 | 5.4 |
| 57.1 to 59.7 | 0.6 | 4.0 | 9.7 | 18.3 | 26.3 | 8.3 |
| 59.7 to 62.3 | 0.4 | 2.5 | 6.7 | 11.9 | 15.1 | 5.4 |
| 62.3 to 64.9 | 0.5 | 2.7 | 6.5 | 13.1 | 18.0 | 5.8 |
| 64.9 to 67.5 | 0.7 | 3.8 | 9.0 | 15.5 | 22.0 | 7.4 |
| 67.5 to 70.1 | 0.3 | 1.5 | 4.1 | 7.0 | 10.0 | 3.2 |
| 70.1 to 72.7 | 0.4 | 1.5 | 4.1 | 6.5 | 10.7 | 3.4 |
| 72.7 to 75.3 | 0.3 | 1.3 | 3.5 | 6.9 | 8.3 | 2.9 |
| 75.3 to 77.9 | 0.1 | 0.3 | 0.9 | 1.9 | 2.3 | 0.8 |
| 77.9 to 80.5 | 0.5 | 2.0 | 5.7 | 8.6 | 12.5 | 4.1 |
| 80.5 to 83.1 | 0.6 | 2.1 | 5.3 | 9.7 | 12.8 | 4.4 |
| 83.1 to 85.7 | 0.5 | 1.8 | 4.8 | 8.0 | 12.1 | 3.8 |
| 194.8 to 197.4 | 0.4 | 4.7 | 5.3 | 5.7 | 7.3 | 0.3 |

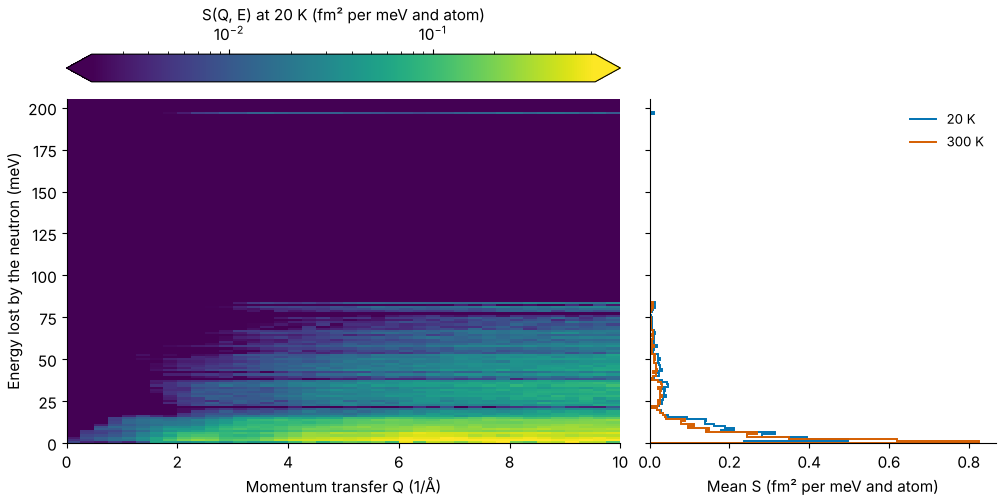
The coherent one-phonon scattering by a powder of S667 at 20 K (left, on a logarithmic scale), and its mean over Q from 2 to 10 1/Å at two temperatures (right). The speckle comes from sampling 100 vectors in each shell of Q.

These are the peaks of the mean spectrum at 20 K. A peak is a bin, 1.30 meV wide, that stands over three combined standard errors above the dip between it and any higher one. The search starts after the first bin that lies wholly above 0.1 THz, and at most the ten highest are listed. The spectrum is highest at 1.9 meV, with S = 0.4971 ±0.0126, but that bin doesn't pass this test, so the table omits it.

| Energy (meV) | THz | S (fm² per meV and atom) | Standard error of S over ten batches of directions |
| --- | --- | --- | --- |
| 5.8 | 1.41 | 0.3152 | ±0.0048 |
| 8.4 | 2.04 | 0.2112 | ±0.0040 |
| 27.9 | 6.75 | 0.0408 | ±0.0011 |
| 34.4 | 8.32 | 0.0460 | ±0.0010 |
| 40.9 | 9.89 | 0.0231 | ±0.0005 |
| 43.5 | 10.52 | 0.0299 | ±0.0008 |
| 50.0 | 12.09 | 0.0248 | ±0.0008 |
| 57.8 | 13.97 | 0.0173 | ±0.0005 |
| 65.6 | 15.86 | 0.0132 | ±0.0006 |
| 81.2 | 19.62 | 0.0132 | ±0.0003 |

### Limits

As a test, six supercells were drawn from the harmonic phonons' own distribution of displacements, with zero-point motion. This is the rms force that the harmonic constants miss in them, as a share of the whole, at the first of 100, 300 and 600 K where it passes 40%. The test's supercell is smaller than the phonons', and has harmonic constants of its own. A large share need not shift an element's mean frequency much.

| T (K) | All atoms of S667 | Li | O | Xe | Pb |
| --- | --- | --- | --- | --- | --- |
| 100 | 78% | 28% | 80% | 51% | 20% |

The bars cover the sampling alone. Incoherent scattering, absorption, scattering by several phonons and the modes' widths are left out, as is which Q and E an instrument can reach. For these phonons DFT's structure of S667 was relaxed afresh in the learned potential, which changed it by 7.1% in volume and up to 1.15 Å in an atom's place. The phonons are those of the result, which can differ from the search's structure too. With the force constants interpolated between the supercell's own wave vectors, S667 has imaginary modes down to 0.11i THz, which are left out of any sum that meets them. At q = (2/21, 1/21, −1/21) in the conventional cell's reciprocal axes, interpolation gives 0.11i THz, and a supercell that holds that wave vector gives 0.13 THz. So that mode is an artefact of the interpolation. In S667 78% of the rms force at 100 K isn't harmonic, so its values at that temperature and above are rough. No separate long-range electric term is added to the phonons, so the splitting of longitudinal from transverse optical modes is missing at Γ and rough near it. The potential has no spins, and magnetic scattering is left out.

## Local structure and the atoms' vibrations of polymorph S667

The phonons here are calculated in the learned interatomic potential that was used for the structure search.

Total scattering and X-ray absorption fine structure see distances between atoms, blurred by vibration. Neighbours tend to move together, so the blur is less than their separate motions would give. For two atoms joined by the unit vector d, the mean square relative displacement is σ² = d·U₁·d + d·U₂·d − 2⟨(d·u₁)(d·u₂)⟩, where U is an atom's own mean square displacement and the last term is summed over all the phonons with their phases.

### Polymorph S667

The phonons are the learned potential's, from a supercell of 1980 atoms and a mesh of 14×8×4 wave vectors. Distances are those of its static structure, with no thermal expansion.

#### Near contacts

Each row is a set of contacts that symmetry makes equal, in the first shell of its two elements. Two elements are listed if their shortest distance is within 1.25 times the larger of their nearest-neighbour distances. A shell ends at the widest gap in their distances that begins within 1.35 times the shortest. σ² is in Å². The last column is the share of the two atoms' separate motion at 300 K that their moving together removes.

| Pair | Length (Å) | In the primitive cell | σ² at 20 K | σ² at 100 K | σ² at 200 K | σ² at 300 K | σ² at 450 K | σ² at 600 K | Correlation |
| --- | --- | --- | --- | --- | --- | --- | --- | --- | --- |
| Li–O | 1.931 | 1 | 0.0076 | 0.0077 | 0.0084 | 0.0099 | 0.0127 | 0.0160 | 80% |
| Li–O | 1.933 | 1 | 0.0076 | 0.0077 | 0.0085 | 0.0099 | 0.0129 | 0.0161 | 80% |
| Li–O | 1.989 | 1 | 0.0088 | 0.0091 | 0.0105 | 0.0129 | 0.0172 | 0.0219 | 77% |
| Li–O | 1.990 | 1 | 0.0088 | 0.0091 | 0.0105 | 0.0129 | 0.0172 | 0.0219 | 77% |
| Li–O | 1.991 | 1 | 0.0085 | 0.0089 | 0.0106 | 0.0131 | 0.0175 | 0.0223 | 51% |
| Li–O | 1.992 | 1 | 0.0085 | 0.0089 | 0.0106 | 0.0131 | 0.0175 | 0.0224 | 50% |
| Li–O | 2.008 | 1 | 0.0088 | 0.0092 | 0.0108 | 0.0134 | 0.0180 | 0.0230 | 50% |
| Li–O | 2.010 | 1 | 0.0088 | 0.0092 | 0.0109 | 0.0135 | 0.0181 | 0.0231 | 50% |
| Li–O | 2.062 | 1 | 0.0107 | 0.0113 | 0.0140 | 0.0180 | 0.0248 | 0.0320 | 53% |
| Li–O | 2.066 | 1 | 0.0108 | 0.0114 | 0.0143 | 0.0184 | 0.0255 | 0.0329 | 52% |
| Li–O | 2.079 | 1 | 0.0105 | 0.0111 | 0.0138 | 0.0177 | 0.0244 | 0.0315 | 51% |
| Li–O | 2.080 | 1 | 0.0105 | 0.0111 | 0.0138 | 0.0177 | 0.0245 | 0.0316 | 51% |
| Li–O | 2.150 | 1 | 0.0117 | 0.0134 | 0.0183 | 0.0244 | 0.0344 | 0.0448 | 19% |
| Li–O | 2.152 | 1 | 0.0117 | 0.0135 | 0.0183 | 0.0245 | 0.0345 | 0.0450 | 19% |
| Li–O | 2.173 | 1 | 0.0138 | 0.0155 | 0.0216 | 0.0292 | 0.0416 | 0.0544 | 16% |
| Li–O | 2.175 | 1 | 0.0139 | 0.0157 | 0.0218 | 0.0295 | 0.0421 | 0.0551 | 16% |
| Li–O | 2.198 | 1 | 0.0143 | 0.0165 | 0.0236 | 0.0322 | 0.0460 | 0.0603 | 9% |
| Li–O | 2.199 | 1 | 0.0143 | 0.0165 | 0.0235 | 0.0321 | 0.0460 | 0.0603 | 9% |
| Li–O | 2.495 | 1 | 0.0158 | 0.0200 | 0.0305 | 0.0426 | 0.0617 | 0.0812 | 6% |
| Li–O | 2.507 | 1 | 0.0157 | 0.0200 | 0.0304 | 0.0424 | 0.0614 | 0.0809 | 6% |
| O–O | 1.207 | 1 | 0.0013 | 0.0013 | 0.0013 | 0.0013 | 0.0013 | 0.0014 | 100% |
| O–O | 1.207 | 1 | 0.0013 | 0.0013 | 0.0013 | 0.0013 | 0.0013 | 0.0014 | 100% |
| O–O | 1.207 | 1 | 0.0013 | 0.0013 | 0.0013 | 0.0013 | 0.0013 | 0.0014 | 100% |
| O–O | 1.207 | 1 | 0.0013 | 0.0013 | 0.0013 | 0.0013 | 0.0013 | 0.0014 | 100% |
| Xe–O | 3.621 | 1 | 0.0157 | 0.0390 | 0.0746 | 0.1108 | 0.1655 | 0.2204 | 63% |
| Xe–O | 3.629 | 1 | 0.0162 | 0.0393 | 0.0750 | 0.1114 | 0.1664 | 0.2215 | 56% |
| Xe–O | 3.660 | 1 | 0.0163 | 0.0463 | 0.0898 | 0.1338 | 0.2000 | 0.2664 | 42% |
| Xe–O | 3.672 | 1 | 0.0179 | 0.0448 | 0.0857 | 0.1274 | 0.1903 | 0.2534 | 61% |
| Xe–O | 3.764 | 1 | 0.0222 | 0.0660 | 0.1281 | 0.1910 | 0.2858 | 0.3807 | 56% |
| Xe–O | 3.796 | 1 | 0.0204 | 0.0611 | 0.1190 | 0.1775 | 0.2656 | 0.3537 | 27% |
| Xe–O | 3.821 | 1 | 0.0218 | 0.0665 | 0.1296 | 0.1934 | 0.2894 | 0.3855 | 19% |
| Xe–O | 3.923 | 1 | 0.0311 | 0.1158 | 0.2285 | 0.3419 | 0.5122 | 0.6826 | 20% |
| Xe–O | 3.952 | 1 | 0.0108 | 0.0318 | 0.0603 | 0.0894 | 0.1334 | 0.1775 | 17% |
| Xe–O | 4.080 | 1 | 0.0457 | 0.1872 | 0.3709 | 0.5554 | 0.8324 | 1.1096 | 4% |
| Xe–O | 4.219 | 1 | 0.0227 | 0.0694 | 0.1352 | 0.2017 | 0.3019 | 0.4021 | 30% |
| Xe–O | 4.265 | 1 | 0.0406 | 0.1590 | 0.3145 | 0.4708 | 0.7055 | 0.9403 | −7% |
| Xe–O | 4.349 | 1 | 0.0128 | 0.0426 | 0.0822 | 0.1222 | 0.1826 | 0.2431 | 12% |
| Xe–O | 4.394 | 1 | 0.0110 | 0.0332 | 0.0634 | 0.0940 | 0.1403 | 0.1866 | 14% |
| Xe–O | 4.429 | 1 | 0.0247 | 0.0810 | 0.1584 | 0.2366 | 0.3542 | 0.4719 | 46% |
| Xe–O | 4.446 | 1 | 0.0195 | 0.0589 | 0.1144 | 0.1707 | 0.2553 | 0.3401 | 40% |
| Xe–O | 4.494 | 1 | 0.0193 | 0.0579 | 0.1126 | 0.1680 | 0.2513 | 0.3347 | 45% |
| Xe–O | 4.636 | 1 | 0.0395 | 0.1515 | 0.2993 | 0.4479 | 0.6711 | 0.8944 | −4% |
| Xe–O | 4.717 | 1 | 0.0216 | 0.0688 | 0.1344 | 0.2006 | 0.3002 | 0.4000 | 16% |
| Xe–O | 4.780 | 1 | 0.0168 | 0.0498 | 0.0965 | 0.1438 | 0.2151 | 0.2864 | 25% |
| Xe–O | 4.788 | 1 | 0.0156 | 0.0440 | 0.0851 | 0.1269 | 0.1897 | 0.2526 | 43% |
| Pb–O | 2.098 | 1 | 0.0022 | 0.0023 | 0.0026 | 0.0031 | 0.0039 | 0.0049 | 84% |
| Pb–O | 2.099 | 1 | 0.0022 | 0.0023 | 0.0026 | 0.0031 | 0.0040 | 0.0050 | 83% |
| Pb–O | 2.125 | 1 | 0.0025 | 0.0026 | 0.0031 | 0.0037 | 0.0049 | 0.0062 | 91% |
| Pb–O | 2.126 | 1 | 0.0025 | 0.0026 | 0.0031 | 0.0037 | 0.0049 | 0.0062 | 91% |
| Pb–O | 2.154 | 1 | 0.0024 | 0.0025 | 0.0030 | 0.0036 | 0.0047 | 0.0060 | 78% |
| Pb–O | 2.155 | 1 | 0.0024 | 0.0025 | 0.0030 | 0.0036 | 0.0047 | 0.0060 | 78% |
| Pb–O | 2.168 | 1 | 0.0024 | 0.0026 | 0.0030 | 0.0037 | 0.0049 | 0.0062 | 77% |
| Pb–O | 2.169 | 1 | 0.0028 | 0.0029 | 0.0035 | 0.0044 | 0.0059 | 0.0075 | 91% |
| Pb–O | 2.170 | 1 | 0.0028 | 0.0029 | 0.0035 | 0.0044 | 0.0059 | 0.0076 | 91% |
| Pb–O | 2.170 | 1 | 0.0024 | 0.0026 | 0.0030 | 0.0037 | 0.0049 | 0.0062 | 77% |
| Pb–O | 2.171 | 1 | 0.0024 | 0.0025 | 0.0030 | 0.0037 | 0.0050 | 0.0063 | 91% |
| Pb–O | 2.171 | 1 | 0.0024 | 0.0025 | 0.0030 | 0.0037 | 0.0050 | 0.0063 | 91% |
| Pb–O | 2.192 | 1 | 0.0027 | 0.0030 | 0.0037 | 0.0047 | 0.0064 | 0.0082 | 76% |
| Pb–O | 2.193 | 1 | 0.0027 | 0.0030 | 0.0038 | 0.0047 | 0.0064 | 0.0083 | 76% |
| Pb–O | 2.196 | 1 | 0.0027 | 0.0028 | 0.0034 | 0.0042 | 0.0056 | 0.0071 | 84% |
| Pb–O | 2.196 | 1 | 0.0027 | 0.0028 | 0.0034 | 0.0042 | 0.0056 | 0.0072 | 85% |
| Pb–O | 2.198 | 1 | 0.0026 | 0.0028 | 0.0034 | 0.0043 | 0.0057 | 0.0073 | 85% |
| Pb–O | 2.200 | 1 | 0.0026 | 0.0028 | 0.0035 | 0.0043 | 0.0058 | 0.0074 | 85% |
| Pb–O | 2.206 | 1 | 0.0027 | 0.0029 | 0.0035 | 0.0043 | 0.0058 | 0.0074 | 82% |
| Pb–O | 2.207 | 1 | 0.0027 | 0.0029 | 0.0035 | 0.0043 | 0.0058 | 0.0074 | 82% |
| Pb–O | 2.269 | 1 | 0.0032 | 0.0034 | 0.0041 | 0.0052 | 0.0070 | 0.0090 | 88% |
| Pb–O | 2.271 | 1 | 0.0032 | 0.0034 | 0.0041 | 0.0052 | 0.0071 | 0.0091 | 88% |
| Pb–O | 2.429 | 1 | 0.0043 | 0.0056 | 0.0084 | 0.0116 | 0.0166 | 0.0218 | 57% |
| Pb–O | 2.436 | 1 | 0.0044 | 0.0058 | 0.0086 | 0.0119 | 0.0172 | 0.0226 | 56% |
| Pb–O | 2.445 | 1 | 0.0045 | 0.0060 | 0.0091 | 0.0127 | 0.0183 | 0.0241 | 54% |
| Pb–O | 2.449 | 1 | 0.0045 | 0.0060 | 0.0092 | 0.0127 | 0.0184 | 0.0242 | 54% |
| Xe–Xe | 4.295 | 1 | 0.0111 | 0.0422 | 0.0834 | 0.1249 | 0.1871 | 0.2494 | 52% |
| Xe–Xe | 4.411 | 1 | 0.0147 | 0.0599 | 0.1189 | 0.1781 | 0.2670 | 0.3559 | 43% |
| Xe–Xe | 4.530 | 1 | 0.0179 | 0.0757 | 0.1504 | 0.2254 | 0.3379 | 0.4504 | 21% |
| Xe–Xe | 5.438 | 1 | 0.0171 | 0.0718 | 0.1427 | 0.2138 | 0.3205 | 0.4272 | 0% |
| Xe–Xe | 5.438 | 1 | 0.0467 | 0.2192 | 0.4375 | 0.6559 | 0.9838 | 1.3116 | −12% |
| Pb–Xe | 3.990 | 1 | 0.0066 | 0.0234 | 0.0461 | 0.0689 | 0.1032 | 0.1376 | 33% |
| Pb–Xe | 4.159 | 1 | 0.0084 | 0.0318 | 0.0629 | 0.0941 | 0.1410 | 0.1880 | 21% |
| Pb–Xe | 4.205 | 1 | 0.0074 | 0.0274 | 0.0541 | 0.0809 | 0.1212 | 0.1616 | 21% |
| Pb–Xe | 4.235 | 1 | 0.0087 | 0.0334 | 0.0662 | 0.0990 | 0.1484 | 0.1978 | 17% |
| Pb–Xe | 4.304 | 1 | 0.0102 | 0.0411 | 0.0814 | 0.1219 | 0.1826 | 0.2435 | 15% |

Where a shell is narrow, a measurement sees its thermal σ² and the static variance of its lengths added together. By kind, and split at any gap of over 0.2 Å, these are:

| Pair | Contacts in the primitive cell | Mean length (Å) | Static variance (Å²) | Thermal σ² at 20 K (Å²) | At 300 K | Range of lengths (Å) | Range of σ² at 300 K |
| --- | --- | --- | --- | --- | --- | --- | --- |
| Li–O from 1.93 Å | 18 | 2.065 | 0.0077 | 0.0105 | 0.0190 | 1.931 to 2.199 | 0.0099 to 0.0322 |
| Li–O from 2.50 Å | 2 | 2.501 | 0.0000 | 0.0158 | 0.0425 | 2.495 to 2.507 | 0.0424 to 0.0426 |
| O–O | 4 | 1.207 | 0.0000 | 0.0013 | 0.0013 | 1.207 to 1.207 | 0.0013 to 0.0013 |
| Xe–O | 21 | 4.164 | 0.1551 | 0.0220 | 0.2102 | 3.621 to 4.788 | 0.0894 to 0.5554 |
| Pb–O | 26 | 2.218 | 0.0105 | 0.0029 | 0.0053 | 2.098 to 2.449 | 0.0031 to 0.0127 |
| Xe–Xe from 4.29 Å | 3 | 4.412 | 0.0092 | 0.0146 | 0.1761 | 4.295 to 4.530 | 0.1249 to 0.2254 |
| Xe–Xe from 5.44 Å | 2 | 5.438 | 0.0000 | 0.0319 | 0.4349 | 5.438 to 5.438 | 0.2138 to 0.6559 |
| Pb–Xe | 5 | 4.179 | 0.0111 | 0.0082 | 0.0930 | 3.990 to 4.304 | 0.0689 to 0.1219 |

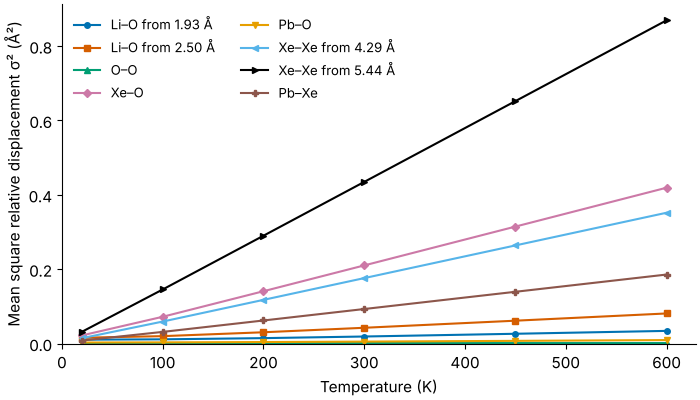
The mean σ² of each kind of near contact in S667. A stiff bond has a small value that rises slowly.

#### Pair distribution

Every pair within 13.5 Å adds a Gaussian of variance σ² at its distance. With ρᵢⱼ(r) the pairs of two elements per Å and per atom, each counted from both of its atoms, ρ the atoms per Å³ and w an element's weight, G(r) = Σ wᵢ·wⱼ·ρᵢⱼ(r)/(⟨w⟩²·r) − 4πr·ρ. Here ρ = 1/20.480. For X-rays w is taken as the atomic number, and for neutrons it is the natural element's scattering length in pymatgen's table. That length is negative for Li, whose pairs with the other elements give negative peaks. At 300 K, in 1/Å²:

| r (Å) | X-rays | neutrons |
| --- | --- | --- |
| 1.20 | −0.50 | 1.98 |
| 1.30 | −0.79 | −0.70 |
| 1.40 | −0.86 | −0.86 |
| 1.50 | −0.92 | −0.92 |
| 1.60 | −0.98 | −0.98 |
| 1.70 | −1.04 | −1.07 |
| 1.80 | −1.09 | −1.25 |
| 1.90 | −1.12 | −1.57 |
| 2.00 | −0.94 | −1.38 |
| 2.10 | 1.14 | 2.50 |
| 2.20 | 2.11 | 4.50 |
| 2.30 | −0.28 | 0.48 |
| 2.40 | −0.98 | −0.59 |
| 2.50 | −1.16 | −0.73 |
| 2.60 | −1.41 | −0.95 |
| 2.70 | −1.51 | −0.62 |
| 2.80 | −1.43 | 0.12 |
| 2.90 | −1.23 | 0.17 |
| 3.00 | −1.02 | −0.19 |
| 3.10 | −1.05 | −0.20 |
| 3.20 | −1.31 | −0.07 |
| 3.30 | −1.44 | −0.37 |
| 3.40 | −0.10 | −0.46 |
| 3.50 | 2.50 | 0.09 |
| 3.60 | 0.59 | −0.41 |
| 3.70 | −1.06 | −0.71 |
| 3.80 | −0.45 | −0.20 |
| 3.90 | 2.26 | 0.80 |
| 4.00 | 4.88 | 1.33 |
| 4.10 | 5.27 | 1.16 |
| 4.20 | 3.72 | 1.01 |
| 4.30 | 2.27 | 1.06 |
| 4.40 | 1.22 | 0.70 |
| 4.50 | −0.26 | 0.13 |
| 4.60 | −0.60 | 0.20 |
| 4.70 | −0.51 | 0.37 |
| 4.80 | −0.35 | 0.54 |
| 4.90 | −0.21 | 0.69 |
| 5.00 | −0.42 | 0.30 |
| 5.10 | −0.83 | −0.29 |
| 5.20 | −0.89 | −0.33 |
| 5.30 | −0.12 | 0.24 |
| 5.40 | 1.56 | 0.95 |
| 5.50 | 1.17 | 0.68 |
| 5.60 | −0.50 | −0.22 |
| 5.70 | 0.17 | −0.38 |
| 5.80 | 1.70 | 0.02 |
| 5.90 | 2.05 | 0.41 |
| 6.00 | 1.50 | 0.49 |
| 6.10 | 0.20 | 0.10 |
| 6.20 | −0.61 | −0.18 |
| 6.30 | −1.28 | −0.69 |
| 6.40 | −1.79 | −1.05 |
| 6.50 | −1.63 | −0.83 |
| 6.60 | −1.19 | −0.55 |
| 6.70 | −0.61 | −0.41 |
| 6.80 | 0.12 | −0.14 |
| 6.90 | 0.79 | 0.25 |
| 7.00 | 1.46 | 0.59 |
| 7.10 | 0.94 | 0.44 |
| 7.20 | −0.57 | −0.09 |
| 7.30 | −1.26 | −0.40 |
| 7.40 | −1.23 | −0.59 |
| 7.50 | −0.97 | −0.59 |
| 7.60 | −0.85 | −0.42 |
| 7.70 | −1.03 | −0.41 |
| 7.80 | −0.75 | −0.46 |
| 7.90 | 0.94 | 0.00 |
| 8.00 | 2.43 | 0.73 |

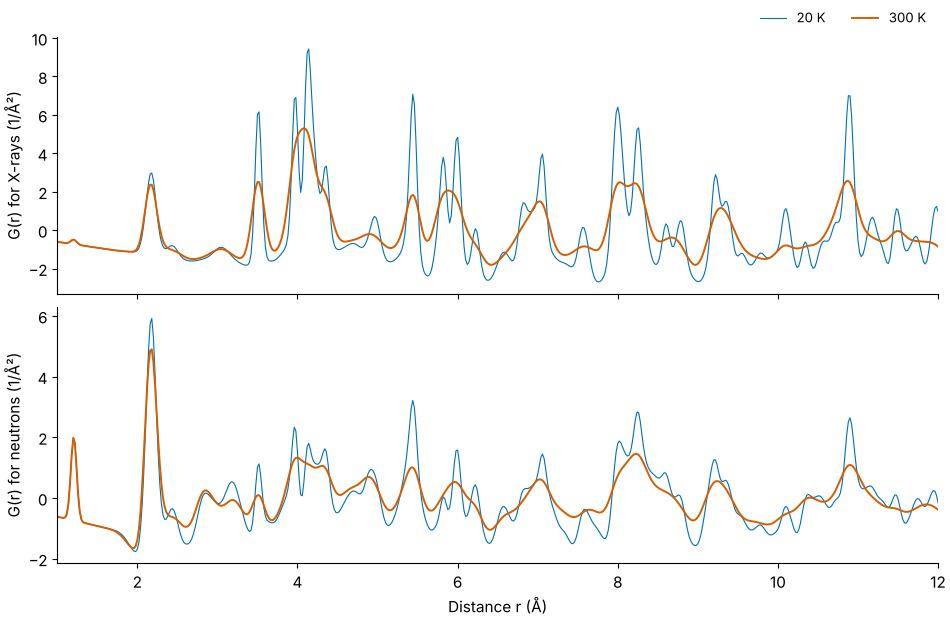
The reduced pair distribution function of S667 at 20 and 300 K, weighted for X-rays and for neutrons. The peaks' widths come from harmonic vibration alone, with no instrument's blur.

#### Kinetic energies and isotopes

An atom's kinetic energy K is half of its share of every mode's energy, and its mean force constant is its mass times its mean square angular frequency. K exceeds the classical 3kT/2 by an amount that, when hot, goes as the force constant over the mass, so among one element's sites the stiffest draws the heavy isotopes most. Modes too soft to count elsewhere are given their classical energy here. For a nominal isotope one unit heavier than the element's mean mass m, whether or not it has one, ln β = (K/kT − 3/2)/(m + 1), to first order in the mass. For the first site below at 300 K that is (51.713/25.852 − 1.5)/(6.94 + 1) = 63.02×10⁻³. Between two phases at equilibrium the difference of their 1000 ln β is the vibrational part of the fractionation, per thousand. In the heaviest elements the nucleus's size matters more.

| Element | Atoms | Nearest neighbour (Å) | K at 20 K (meV) | K at 300 K | K at 600 K | Force constant (N/m) | 1000 ln β at 300 K | At 600 K |
| --- | --- | --- | --- | --- | --- | --- | --- | --- |
| Li | 1 | 1.931 | 39.186 | 51.713 | 84.403 | 77 | 63.02 | 16.68 |
| Li | 1 | 1.990 | 33.815 | 48.605 | 82.694 | 57 | 47.88 | 12.51 |
| Li | 1 | 1.989 | 33.845 | 48.624 | 82.704 | 58 | 47.97 | 12.54 |
| Li | 1 | 1.933 | 39.111 | 51.672 | 84.380 | 77 | 62.82 | 16.62 |
| O | 1 | 2.066 | 34.251 | 49.469 | 83.234 | 147 | 24.33 | 6.46 |
| O | 1 | 2.062 | 34.196 | 49.423 | 83.206 | 147 | 24.22 | 6.43 |
| O | 1 | 1.990 | 36.318 | 51.130 | 84.207 | 174 | 28.11 | 7.57 |
| O | 1 | 1.931 | 33.754 | 49.216 | 83.089 | 143 | 23.75 | 6.30 |
| O | 1 | 1.207 | 30.014 | 57.296 | 90.538 | 401 | 42.14 | 14.77 |
| O | 1 | 1.207 | 30.491 | 57.332 | 90.544 | 401 | 42.22 | 14.78 |
| O | 1 | 1.207 | 30.505 | 57.316 | 90.532 | 400 | 42.18 | 14.76 |
| O | 1 | 1.207 | 30.553 | 57.382 | 90.582 | 402 | 42.33 | 14.82 |
| O | 1 | 2.152 | 35.812 | 50.733 | 83.958 | 167 | 27.20 | 7.28 |
| O | 1 | 2.080 | 33.115 | 48.832 | 82.879 | 138 | 22.88 | 6.06 |
| O | 1 | 2.079 | 33.061 | 48.792 | 82.855 | 137 | 22.79 | 6.03 |
| O | 1 | 1.933 | 33.599 | 49.120 | 83.035 | 142 | 23.53 | 6.23 |
| O | 1 | 1.989 | 36.321 | 51.129 | 84.206 | 173 | 28.10 | 7.57 |
| O | 1 | 1.207 | 30.544 | 57.299 | 90.515 | 400 | 42.15 | 14.74 |
| O | 1 | 1.207 | 30.128 | 57.291 | 90.532 | 401 | 42.13 | 14.76 |
| O | 1 | 1.207 | 30.753 | 57.389 | 90.580 | 402 | 42.35 | 14.82 |
| O | 1 | 1.207 | 30.797 | 57.361 | 90.550 | 401 | 42.29 | 14.78 |
| O | 1 | 2.150 | 35.740 | 50.682 | 83.928 | 166 | 27.09 | 7.25 |
| Xe | 1 | 3.629 | 3.452 | 38.843 | 77.588 | 7 | 0.02 | 0.00 |
| Xe | 1 | 3.621 | 3.306 | 38.832 | 77.583 | 6 | 0.02 | 0.00 |
| Pb | 1 | 2.125 | 13.084 | 40.851 | 78.626 | 356 | 0.39 | 0.10 |
| Pb | 1 | 2.171 | 9.094 | 39.839 | 78.102 | 181 | 0.20 | 0.05 |
| Pb | 1 | 2.198 | 8.496 | 39.672 | 78.013 | 151 | 0.17 | 0.04 |
| Pb | 1 | 2.098 | 13.384 | 40.963 | 78.686 | 376 | 0.41 | 0.11 |
| Pb | 1 | 2.200 | 8.510 | 39.670 | 78.012 | 151 | 0.17 | 0.04 |
| Pb | 1 | 2.171 | 9.122 | 39.847 | 78.107 | 183 | 0.20 | 0.05 |

### Limits

As a test, six supercells were drawn from the harmonic phonons' own distribution of displacements, with zero-point motion. This is the rms force that the harmonic constants miss in them, as a share of the whole, at the first of 100, 300 and 600 K where it passes 40%. The test's supercell is smaller than the phonons', and has harmonic constants of its own. A large share need not shift an element's mean frequency much.

| T (K) | All atoms of S667 | Li | O | Xe | Pb |
| --- | --- | --- | --- | --- | --- |
| 100 | 78% | 28% | 80% | 51% | 20% |

The motion is harmonic, so the peaks are symmetric. These values have no error bar of their own. For these phonons DFT's structure of S667 was relaxed afresh in the learned potential, which changed it by 7.1% in volume and up to 1.15 Å in an atom's place. The phonons are those of the result, which can differ from the search's structure too. With the force constants interpolated between the supercell's own wave vectors, S667 has imaginary modes down to 0.11i THz, which are left out of any sum that meets them. At q = (2/21, 1/21, −1/21) in the conventional cell's reciprocal axes, interpolation gives 0.11i THz, and a supercell that holds that wave vector gives 0.13 THz. So that mode is an artefact of the interpolation. The potential has no spins, so magnetic order, its heat capacity and its coupling to the lattice are left out. In S667 78% of the rms force at 100 K isn't harmonic, so its values at that temperature and above are rough. No separate long-range electric term is added to the phonons, so the splitting of longitudinal from transverse optical modes is missing at Γ and rough near it. The Xe–O shell has no clear end, as the next distance after 4.788 Å is 4.981 Å. A shell ends at the widest gap in its distances that begins within 1.35 times the shortest. For loose contacts a small change of structure can move that end far, so their counts and means can't be compared between polymorphs. The Xe–O contacts stop at 4.788 Å, and the next is at 4.981 Å. The Xe–Xe contacts stop at 5.438 Å, and the next is at 6.548 Å. The Pb–Xe contacts stop at 4.304 Å, and the next is at 4.736 Å.

## Optical properties of Li2Pb3XeO9 in polymorph S667

It is one ordered structure, in space group P1.

#### Set-up

The cell has 30 atoms, and these vectors in Å, which fix the axes x, y and z and all fractional coordinates: a₁ = (5.4863, -0.0063, 0.1684); a₂ = (2.3837, 7.7200, -0.1416); a₃ = (2.6859, -0.3721, 13.6359). The ground state is that of r²SCAN+rVV10 in VASP, at 600 eV on a 4×2×2 mesh, with 232 valence electrons. No Hubbard U is added. The spins are in the lowest collinear order that was found for a cell of 30 atoms, with opposed sublattices.

```
       N       E                     dE             d eps       ncg     rms          rms(c)
DAV:   1     0.462225996293E+04    0.46223E+04   -0.11267E+05  8824   0.239E+03
DAV:   2     0.914620672788E+03   -0.37076E+04   -0.34752E+04  8064   0.101E+03
DAV:   3    -0.301791610580E+03   -0.12164E+04   -0.11400E+04  9016   0.592E+02
DAV:   4    -0.605914153199E+03   -0.30412E+03   -0.29546E+03 12552   0.347E+02
DAV:   5    -0.626683332969E+03   -0.20769E+02   -0.19907E+02 12584   0.947E+01
DAV:   6    -0.627988684060E+03   -0.13054E+01   -0.12719E+01 12936   0.218E+01    0.360E+01
DAV:   7    -0.536201781377E+03    0.91787E+02   -0.92746E+01 11528   0.655E+01    0.229E+01
DAV:   8    -0.531660547066E+03    0.45412E+01   -0.29558E+01 13040   0.277E+01    0.168E+01
DAV:   9    -0.530723939460E+03    0.93661E+00   -0.49918E+00 12888   0.138E+01    0.124E+01
DAV:  10    -0.529757956552E+03    0.96598E+00   -0.22576E+00 12672   0.999E+00    0.765E+00
DAV:  11    -0.529114195907E+03    0.64376E+00   -0.14693E+00 11696   0.865E+00    0.175E+00
DAV:  12    -0.529039351310E+03    0.74845E-01   -0.46703E-01 12008   0.448E+00    0.126E+00
DAV:  13    -0.528974605212E+03    0.64746E-01   -0.76775E-02 12256   0.194E+00    0.748E-01
DAV:  14    -0.528881009611E+03    0.93596E-01   -0.92294E-02 12528   0.272E+00    0.530E-01
DAV:  15    -0.528854184299E+03    0.26825E-01   -0.89083E-02 11944   0.209E+00    0.365E-01
DAV:  16    -0.528851949537E+03    0.22348E-02   -0.28538E-02 12096   0.108E+00    0.225E-01
DAV:  17    -0.528852505197E+03   -0.55566E-03   -0.59647E-03 11736   0.507E-01    0.125E-01
DAV:  18    -0.528852903610E+03   -0.39841E-03   -0.97817E-04 10880   0.249E-01    0.799E-02
DAV:  19    -0.528853102326E+03   -0.19872E-03   -0.61331E-04  9584   0.163E-01    0.434E-02
DAV:  20    -0.528853204082E+03   -0.10176E-03   -0.21067E-04 10720   0.119E-01    0.271E-02
DAV:  21    -0.528853217210E+03   -0.13128E-04   -0.93980E-05 10136   0.754E-02    0.157E-02
DAV:  22    -0.528853219541E+03   -0.23308E-05   -0.23928E-05  6592   0.411E-02
   1 F= -.52885322E+03 E0= -.52885322E+03  d E =-.104563E-24  mag=    -0.0000
```

Its density was then held while many empty bands were found on other meshes. ε₂ is the sum of the squared dipoles of all the vertical transitions at each energy, integrated by tetrahedra, and ε₁ follows from it by the Kramers–Kronig relation. This treats electrons and holes as independent, so it has no excitons, no local fields and no transitions that need a phonon. These are the optical run's main settings.

```
ENCUT = 600
NBANDS = 285
ISMEAR = -5
SIGMA = 0.03
ISPIN = 2
METAGGA = R2SCAN
LUSE_VDW = True
BPARAM = 11.95
CPARAM = 0.0093
ICHARG = 11
LOPTICS = True
OMEGAMAX = 120
NEDOS = 12001
CSHIFT = 1e-06
```

#### Convergence

On the 3×2×2 mesh VASP's real part begins with the static tensor:

```
  frequency dependent      REAL DIELECTRIC FUNCTION (independent particle, no local field effects) density-density
     E(ev)        X           Y           Z          XY          YZ          ZX
    0.000000    4.019214    4.314935    4.678819   -0.114260    0.062721   -0.135331
```

On the 4×3×2 mesh VASP's real part begins with the static tensor:

```
  frequency dependent      REAL DIELECTRIC FUNCTION (independent particle, no local field effects) density-density
     E(ev)        X           Y           Z          XY          YZ          ZX
    0.000000    3.994598    4.310497    4.677079   -0.113702    0.072371   -0.141556
```

| Mesh | Distinct points | Bands | Complete to (eV) | Least direct gap (eV) | ε₁(0) along x | Along y | Along z | Mean |
| --- | --- | --- | --- | --- | --- | --- | --- | --- |
| 3×2×2 | 8 | 288 | 24.89 | 0.778 | 4.019 | 4.315 | 4.679 | 4.338 |
| 4×3×2 | 14 | 288 | 24.84 | 0.751 | 3.995 | 4.311 | 4.677 | 4.327 |

A run is complete up to its top band's lowest level, measured from the valence top. VASP rounds the number of bands up to suit its processors, so two meshes can have unlike numbers. The finer mesh is the one used from here on. As a check, the static limit was also summed directly from the dipoles at the mesh's points, as ε = 1 + (8π e²/V) Σ w r²/ΔE, where r² is the squared dipole as a mean over x, y and z, with e² = 14.400 eV Å, V = 573.82 Å³ and w each point's weight with its spins. That gives 4.323, against 4.327 from VASP. Up to 22 eV, where both runs are complete, this sum is 4.235 on the coarser mesh and 4.225 on the finer. The table shows how this sum and the oscillator strengths build up with the transitions' energy.

| Up to (eV) | ε₁(0) so far | Electrons' worth of strength |
| --- | --- | --- |
| 1 | 1.176 | 0.06 |
| 2 | 1.694 | 0.45 |
| 3 | 1.842 | 0.88 |
| 4 | 2.156 | 2.52 |
| 5 | 2.436 | 4.90 |
| 6 | 2.750 | 8.92 |
| 7 | 3.063 | 14.38 |
| 8 | 3.304 | 19.98 |
| 10 | 3.552 | 28.27 |
| 12 | 3.779 | 39.68 |
| 14 | 3.944 | 51.15 |
| 16 | 4.059 | 61.86 |
| 18 | 4.131 | 70.55 |
| 20 | 4.186 | 78.72 |
| 22 | 4.225 | 85.77 |
| 24 | 4.250 | 91.25 |
| 26 | 4.270 | 96.44 |
| 28 | 4.282 | 100.07 |
| 30 | 4.289 | 102.65 |
| all | 4.323 | 122.02 |

A complete set of bands would give about the cell's 232 electrons, so 110 are missing, all in transitions above 24.84 eV. One electron's strength at the energy ΔE adds (4π e² ħ²/mV)/ΔE² = 2.40 eV²/ΔE² to the static permittivity. So the permittivity here is too low, by at most 110 × 2.40/24.84² = 0.43, and by less as far as those transitions lie higher.

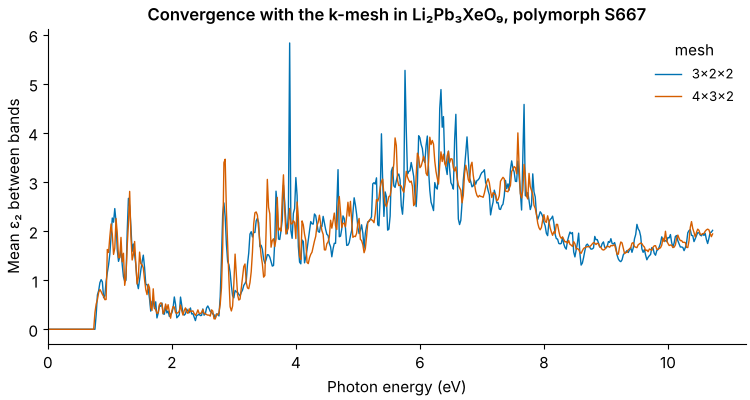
The mean ε₂ of transitions between bands on each k-mesh, as calculated, with no shift and no further smoothing.

#### The gap

The band edges were sought on the finer mesh and in a further run at the held density, at Γ and at the band edges' own points. These are VASP's levels in eV round the gap, where the edges and the least direct gap lie.

```
 spin component 2
 k-point     2 :       0.5000    0.5000    0.5000
  band No.  band energies     occupation
    115      -0.1223      1.00000
    116       0.3926      1.00000
    117       1.1770      0.00000
    118       1.2422      0.00000
 spin component 1
 k-point    10 :       0.5000    0.0000    0.5000
  band No.  band energies     occupation
    115       0.1634      1.00000
    116       0.2451      1.00000
    117       1.0913      0.00000
    118       1.2974      0.00000
 spin component 1
 k-point     3 :       0.5000    0.5000    0.0000
  band No.  band energies     occupation
    115      -0.1312      1.00000
    116       0.3632      1.00000
    117       1.0940      0.00000
    118       1.3000      0.00000
```

So r²SCAN+rVV10 has the valence top at (0.5, 0.5, 0.5), spin 2 and the conduction bottom at (0.5, 0, 0.5), spin 1, and its gap is 1.0913 − 0.3926 = 0.699 eV. The least direct gap is 0.731 eV, at (0.5, 0.5, 0), spin 1.

A semilocal functional tends to make gaps too narrow, so the levels were calculated again in the hybrid HSE06. A gap needs fewer k-points than a spectrum does. It was run at 500 eV on a 3×2×1 mesh, with the band edges' own points added at no weight where the mesh lacks them. r²SCAN was run first with the same settings and no rVV10, to give the starting orbitals and a gap to compare with.

```
 spin component 1
 k-point     1 :       0.0000    0.0000    0.0000
  band No.  band energies     occupation
    115       0.0782      1.00000
    116       0.1238      1.00000
    117       1.1611      0.00000
    118       1.2261      0.00000
 k-point     2 :       0.3333    0.0000    0.0000
  band No.  band energies     occupation
    115       0.1164      1.00000
    116       0.2488      1.00000
    117       1.1098      0.00000
    118       1.2697      0.00000
 k-point     3 :       0.0000    0.5000    0.0000
  band No.  band energies     occupation
    115       0.0932      1.00000
    116       0.1636      1.00000
    117       1.1500      0.00000
    118       1.2298      0.00000
 k-point     4 :       0.3333    0.5000    0.0000
  band No.  band energies     occupation
    115      -0.0406      1.00000
    116       0.3561      1.00000
    117       1.1121      0.00000
    118       1.2698      0.00000
 k-point     5 :       0.5000    0.5000    0.5000
  band No.  band energies     occupation
    115      -0.1131      1.00000
    116       0.3861      1.00000
    117       1.1006      0.00000
    118       1.3021      0.00000
 k-point     6 :       0.5000    0.5000    0.0000
  band No.  band energies     occupation
    115      -0.1046      1.00000
    116       0.3881      1.00000
    117       1.0972      0.00000
    118       1.2983      0.00000
 spin component 2
 k-point     1 :       0.0000    0.0000    0.0000
  band No.  band energies     occupation
    115       0.0877      1.00000
    116       0.1127      1.00000
    117       1.1534      0.00000
    118       1.2500      0.00000
 k-point     2 :       0.3333    0.0000    0.0000
  band No.  band energies     occupation
    115       0.1143      1.00000
    116       0.2714      1.00000
    117       1.1484      0.00000
    118       1.2490      0.00000
 k-point     3 :       0.0000    0.5000    0.0000
  band No.  band energies     occupation
    115       0.0673      1.00000
    116       0.1539      1.00000
    117       1.1620      0.00000
    118       1.2553      0.00000
 k-point     4 :       0.3333    0.5000    0.0000
  band No.  band energies     occupation
    115      -0.0351      1.00000
    116       0.3681      1.00000
    117       1.1635      0.00000
    118       1.2488      0.00000
 k-point     5 :       0.5000    0.5000    0.5000
  band No.  band energies     occupation
    115      -0.0966      1.00000
    116       0.4178      1.00000
    117       1.1771      0.00000
    118       1.2434      0.00000
 k-point     6 :       0.5000    0.5000    0.0000
  band No.  band energies     occupation
    115      -0.0964      1.00000
    116       0.4147      1.00000
    117       1.1779      0.00000
    118       1.2422      0.00000
```

Its gap is 1.0972 − 0.4178 = 0.679 eV, and its least direct gap among these few points 0.709 eV. The hybrid then took these settings and cycles.

```
ENCUT = 500
NBANDS = 128
ISPIN = 2
GGA = PE
LHFCALC = True
HFSCREEN = 0.20787
PRECFOCK = Fast
```

```
       N       E                     dE             d eps       ncg     rms          rms(c)
DAV:   1    -0.193436374275E+03   -0.19344E+03   -0.15348E+01  4136   0.611E+01    0.393E+00
DAV:   2    -0.193388940127E+03    0.47434E-01   -0.12686E+00  5200   0.992E+00    0.336E+00
DAV:   3    -0.193250308800E+03    0.13863E+00   -0.21128E-01  5072   0.697E+00    0.241E+00
DAV:   4    -0.193198474938E+03    0.51834E-01   -0.96348E-02  5136   0.450E+00    0.170E+00
DAV:   5    -0.193178546930E+03    0.19928E-01   -0.34275E-02  5000   0.239E+00    0.121E+00
DAV:   6    -0.193169966717E+03    0.85802E-02   -0.11828E-02  3984   0.131E+00    0.871E-01
DAV:   7    -0.193166032829E+03    0.39339E-02   -0.63151E-03  4040   0.779E-01    0.633E-01
DAV:   8    -0.193163984027E+03    0.20488E-02   -0.21536E-03  2512   0.505E-01    0.468E-01
DAV:   9    -0.193162729506E+03    0.12545E-02   -0.14173E-03  2208   0.342E-01    0.347E-01
DAV:  10    -0.193161913497E+03    0.81601E-03   -0.80053E-04  1992   0.243E-01    0.257E-01
DAV:  11    -0.193161384817E+03    0.52868E-03   -0.96470E-04  2056   0.211E-01    0.191E-01
DAV:  12    -0.193161008092E+03    0.37672E-03   -0.58813E-04  1824   0.198E-01    0.142E-01
DAV:  13    -0.193160728542E+03    0.27955E-03   -0.49681E-04  1872   0.205E-01
   1 F= -.19316073E+03 E0= -.19316073E+03  d E =-.103673-123  mag=     0.0000
```

These are its levels at every point that was run.

```
 spin component 1
 k-point     1 :       0.0000    0.0000    0.0000
  band No.  band energies     occupation
    115      -0.3559      1.00000
    116      -0.3278      1.00000
    117       1.6366      0.00000
    118       1.7293      0.00000
 k-point     2 :       0.3333    0.0000    0.0000
  band No.  band energies     occupation
    115      -0.2962      1.00000
    116      -0.1705      1.00000
    117       1.5841      0.00000
    118       1.7527      0.00000
 k-point     3 :       0.0000    0.5000    0.0000
  band No.  band energies     occupation
    115      -0.3239      1.00000
    116      -0.2790      1.00000
    117       1.6200      0.00000
    118       1.7273      0.00000
 k-point     4 :       0.3333    0.5000    0.0000
  band No.  band energies     occupation
    115      -0.4803      1.00000
    116      -0.0597      1.00000
    117       1.5974      0.00000
    118       1.7403      0.00000
 k-point     5 :       0.5000    0.5000    0.5000
  band No.  band energies     occupation
    115      -0.5628      1.00000
    116      -0.0303      1.00000
    117       1.5792      0.00000
    118       1.7851      0.00000
 k-point     6 :       0.5000    0.5000    0.0000
  band No.  band energies     occupation
    115      -0.5596      1.00000
    116      -0.0298      1.00000
    117       1.5766      0.00000
    118       1.7846      0.00000
 spin component 2
 k-point     1 :       0.0000    0.0000    0.0000
  band No.  band energies     occupation
    115      -0.3497      1.00000
    116      -0.3416      1.00000
    117       1.7303      0.00000
    118       1.8254      0.00000
 k-point     2 :       0.3333    0.0000    0.0000
  band No.  band energies     occupation
    115      -0.2981      1.00000
    116      -0.1486      1.00000
    117       1.7126      0.00000
    118       1.8232      0.00000
 k-point     3 :       0.0000    0.5000    0.0000
  band No.  band energies     occupation
    115      -0.3358      1.00000
    116      -0.2959      1.00000
    117       1.7399      0.00000
    118       1.8170      0.00000
 k-point     4 :       0.3333    0.5000    0.0000
  band No.  band energies     occupation
    115      -0.4647      1.00000
    116      -0.0544      1.00000
    117       1.7294      0.00000
    118       1.8248      0.00000
 k-point     5 :       0.5000    0.5000    0.5000
  band No.  band energies     occupation
    115      -0.5183      1.00000
    116      -0.0085      1.00000
    117       1.7432      0.00000
    118       1.8277      0.00000
 k-point     6 :       0.5000    0.5000    0.0000
  band No.  band energies     occupation
    115      -0.5213      1.00000
    116      -0.0112      1.00000
    117       1.7429      0.00000
    118       1.8271      0.00000
```

The valence top lies at (0.5, 0.5, 0.5) in spin 2 and the conduction bottom at (0.5, 0.5, 0) in spin 1, so the gap is 1.5766 − (-0.0085) = 1.585 eV. Among these points the least direct gap is 1.606 eV, at (0.5, 0.5, 0). At the same settings the hybrid thus changes the gap by +0.906 eV. Those settings, with no rVV10, a lower cutoff and fewer points, take the gap from r²SCAN+rVV10's 0.699 to 0.679 eV, which no error bar here covers. Against the gap of the spectrum's own bands, HSE06's lies 1.5851 − 0.6987 = 0.8864 eV higher. Moving all their empty levels up by that puts their least direct gap at 0.731 + 0.886 = 1.62 eV.

These are the gaps within each spin, from the levels of those two runs.

| Spin | r²SCAN (eV) | HSE06 (eV) | Change |
| --- | --- | --- | --- |
| 1 | 0.709 | 1.606 | +0.897 |
| 2 | 0.731 | 1.721 | +0.990 |

For an error bar both were run again on a 2×2×1 mesh. First r²SCAN, then HSE06:

```
 spin component 2
 k-point     5 :       0.5000    0.5000    0.5000
  band No.  band energies     occupation
    115      -0.0983      1.00000
    116       0.4146      1.00000
    117       1.1769      0.00000
    118       1.2447      0.00000
 spin component 1
 k-point     2 :       0.5000    0.0000    0.0000
  band No.  band energies     occupation
    115       0.1908      1.00000
    116       0.2648      1.00000
    117       1.0987      0.00000
    118       1.2965      0.00000
```

```
 spin component 2
 k-point     5 :       0.5000    0.5000    0.5000
  band No.  band energies     occupation
    115      -0.5224      1.00000
    116      -0.0139      1.00000
    117       1.7434      0.00000
    118       1.8290      0.00000
 spin component 1
 k-point     2 :       0.5000    0.0000    0.0000
  band No.  band energies     occupation
    115      -0.2172      1.00000
    116      -0.1513      1.00000
    117       1.5701      0.00000
    118       1.7901      0.00000
```

Here the gaps are 1.0987 − 0.4146 = 0.684 eV and 1.5701 − (-0.0139) = 1.584 eV, so the hybrid's change is +0.900 eV. HSE06's gaps on the two meshes differ by |1.5851 − 1.5840| = 0.0011 eV.

Heavy atoms' orbitals make up part of the band edges, so r²SCAN was also run with spinors and spin–orbit coupling, self-consistently on a 3×2×1 mesh with the band edges' own points added, and with the spins along z. Without the coupling it gave edges that are already printed above. These are the edges with it, where each level holds one electron.

```
 k-point     7 :       0.5000    0.5000    0.5000
  band No.  band energies     occupation
    229      -0.1544      1.00000
    230      -0.1355      1.00000
    231       0.3403      1.00000
    232       0.3715      1.00000
    233       1.0969      0.00000
    234       1.1784      0.00000
    235       1.2448      0.00000
    236       1.3034      0.00000
 k-point     8 :       0.5000    0.5000    0.0000
  band No.  band energies     occupation
    229      -0.1449      1.00000
    230      -0.1350      1.00000
    231       0.3421      1.00000
    232       0.3683      1.00000
    233       1.0935      0.00000
    234       1.1792      0.00000
    235       1.2436      0.00000
    236       1.3001      0.00000
```

The gap goes from 1.0972 − 0.4178 = 0.679 eV to 1.0935 − 0.3715 = 0.722 eV, a change of +0.043 eV. Added to HSE06's gap, that gives 1.63 eV. The spectrum below leaves the coupling out.

#### Which transitions are allowed

A transition's oscillator strength along an axis is f = ΔE |r|² / (ħ²/2m), with r the dipole between its two states, read from VASP's file WAVEDER. It is added up over degenerate levels, for one spin. ħ²/2m is 3.810 eV Å². Here and below, physical constants are CODATA's. V1 is the highest filled band and C1 the lowest empty one. Here a transition counts as allowed if f reaches 0.05 along some axis, as forbidden if it stays under 0.001, and as weak in between. These are the lowest at the points of the further run, among those from at most the 11 highest filled bands to at most the 7 lowest empty ones, with r²SCAN+rVV10's own energies.

At (0.5, 0.333, 0):

| ΔE (eV) | Spin | From | To | r² along x, y, z (Å²) | f along x | f along y | f along z | Kind |
| --- | --- | --- | --- | --- | --- | --- | --- | --- |
| 0.751 | 1 | V1 (O p 79%) | C1 (O p 94%) | 0.0547, 0.0647, 0.6727 | 0.0108 | 0.0128 | 0.1326 | allowed |
| 0.804 | 2 | V1 (O p 78%) | C1 (O p 96%) | 0.0056, 0.0062, 0.0933 | 0.0012 | 0.0013 | 0.0197 | weak |
| 0.869 | 2 | V1 (O p 78%) | C2 (O p 97%) | 0.0066, 0.0022, 0.0063 | 0.0015 | 0.0005 | 0.0014 | weak |
| 0.956 | 1 | V1 (O p 79%) | C2 (O p 94%) | 0.0132, 0.0783, 0.2051 | 0.0033 | 0.0197 | 0.0515 | allowed |
| 0.966 | 2 | V1 (O p 78%) | C3 (O p 95%) | 0.0577, 0.0831, 0.0537 | 0.0146 | 0.0211 | 0.0136 | weak |
| 0.981 | 1 | V1 (O p 79%) | C3 (O p 95%) | 0.0269, 0.0034, 0.0459 | 0.0069 | 0.0009 | 0.0118 | weak |
| 1.067 | 2 | V1 (O p 78%) | C4 (O p 96%) | 0.0220, 0.0215, 0.0143 | 0.0062 | 0.0060 | 0.0040 | weak |
| 1.134 | 1 | V1 (O p 79%) | C4 (O p 98%) | 0.0021, 0.0069, 0.0022 | 0.0006 | 0.0021 | 0.0007 | weak |
| 1.149 | 1 | V2 (O p 74% and Pb s 13%) | C1 (O p 94%) | 0.0057, 0.1306, 0.0955 | 0.0017 | 0.0394 | 0.0288 | weak |
| 1.217 | 2 | V2 (O p 72%, Pb s 14% and Pb p 10%) | C1 (O p 96%) | 0.0036, 0.0810, 0.0062 | 0.0011 | 0.0259 | 0.0020 | weak |
| 1.282 | 2 | V2 (O p 72%, Pb s 14% and Pb p 10%) | C2 (O p 97%) | 0.0719, 0.0043, 0.0132 | 0.0242 | 0.0014 | 0.0044 | weak |
| 1.306 | 1 | V3 (O p 74% and Pb s 13%) | C1 (O p 94%) | 0.0226, 0.1036, 0.0482 | 0.0078 | 0.0355 | 0.0165 | weak |

At (0.5, 0.5, 0.5):

| ΔE (eV) | Spin | From | To | r² along x, y, z (Å²) | f along x | f along y | f along z | Kind |
| --- | --- | --- | --- | --- | --- | --- | --- | --- |
| 0.737 | 1 | V1 (O p 79%) | C1 (O p 94%) | 0.0401, 0.1025, 0.6161 | 0.0077 | 0.0198 | 0.1191 | allowed |
| 0.784 | 2 | V1 (O p 78%) | C1 (O p 96%) | 0.0127, 0.0000, 0.1627 | 0.0026 | 0.0000 | 0.0335 | weak |
| 0.850 | 2 | V1 (O p 78%) | C2 (O p 97%) | 0.0042, 0.0049, 0.0006 | 0.0009 | 0.0011 | 0.0001 | weak |
| 0.943 | 1 | V1 (O p 79%) | C2 (O p 93%) | 0.0024, 0.0700, 0.0995 | 0.0006 | 0.0173 | 0.0246 | weak |
| 0.945 | 2 | V1 (O p 78%) | C3 (O p 95%) | 0.0116, 0.0909, 0.0163 | 0.0029 | 0.0226 | 0.0040 | weak |
| 0.960 | 1 | V1 (O p 79%) | C3 (O p 96%) | 0.0365, 0.0030, 0.0658 | 0.0092 | 0.0008 | 0.0166 | weak |
| 1.044 | 2 | V1 (O p 78%) | C4 (O p 96%) | 0.0904, 0.0242, 0.0046 | 0.0248 | 0.0066 | 0.0013 | weak |
| 1.119 | 1 | V1 (O p 79%) | C4 (O p 98%) | 0.0113, 0.0157, 0.0111 | 0.0033 | 0.0046 | 0.0033 | weak |
| 1.238 | 1 | V2 (O p 79%) | C1 (O p 94%) | 0.0068, 0.1300, 0.0675 | 0.0022 | 0.0422 | 0.0219 | weak |
| 1.294 | 1 | V3 (O p 69%, Pb s 16% and Pb p 11%) | C1 (O p 94%) | 0.0009, 0.0382, 0.0167 | 0.0003 | 0.0130 | 0.0057 | weak |
| 1.299 | 2 | V2 (O p 73% and Pb s 15%) | C1 (O p 96%) | 0.0038, 0.0761, 0.0000 | 0.0013 | 0.0260 | 0.0000 | weak |
| 1.353 | 2 | V3 (O p 72% and Pb s 14%) | C1 (O p 96%) | 0.0177, 0.0015, 0.0150 | 0.0063 | 0.0005 | 0.0053 | weak |

At (0.5, 0.5, 0):

| ΔE (eV) | Spin | From | To | r² along x, y, z (Å²) | f along x | f along y | f along z | Kind |
| --- | --- | --- | --- | --- | --- | --- | --- | --- |
| 0.731 | 1 | V1 (O p 79%) | C1 (O p 94%) | 0.0450, 0.0765, 0.7682 | 0.0086 | 0.0147 | 0.1474 | allowed |
| 0.788 | 2 | V1 (O p 78%) | C1 (O p 96%) | 0.0053, 0.0003, 0.1128 | 0.0011 | 0.0001 | 0.0233 | weak |
| 0.852 | 2 | V1 (O p 78%) | C2 (O p 97%) | 0.0069, 0.0082, 0.0002 | 0.0015 | 0.0018 | 0.0001 | weak |
| 0.937 | 1 | V1 (O p 79%) | C2 (O p 94%) | 0.0060, 0.1017, 0.1713 | 0.0015 | 0.0250 | 0.0421 | weak |
| 0.950 | 2 | V1 (O p 78%) | C3 (O p 95%) | 0.0473, 0.0755, 0.0182 | 0.0118 | 0.0188 | 0.0046 | weak |
| 0.960 | 1 | V1 (O p 79%) | C3 (O p 96%) | 0.0304, 0.0021, 0.0334 | 0.0076 | 0.0005 | 0.0084 | weak |
| 1.046 | 2 | V1 (O p 78%) | C4 (O p 96%) | 0.0172, 0.0248, 0.0084 | 0.0047 | 0.0068 | 0.0023 | weak |
| 1.117 | 1 | V1 (O p 79%) | C4 (O p 98%) | 0.0031, 0.0081, 0.0022 | 0.0009 | 0.0024 | 0.0006 | weak |
| 1.225 | 1 | V2 (O p 78% and Pb s 10%) | C1 (O p 94%) | 0.0213, 0.1334, 0.0592 | 0.0069 | 0.0429 | 0.0190 | weak |
| 1.297 | 1 | V3 (O p 69%, Pb s 16% and Pb p 11%) | C1 (O p 94%) | 0.0051, 0.0349, 0.0292 | 0.0017 | 0.0119 | 0.0099 | weak |
| 1.300 | 2 | V2 (O p 73% and Pb s 14%) | C1 (O p 96%) | 0.0065, 0.0759, 0.0008 | 0.0022 | 0.0259 | 0.0003 | weak |
| 1.352 | 2 | V3 (O p 71%, Pb s 15% and Pb p 10%) | C1 (O p 96%) | 0.0004, 0.0052, 0.0416 | 0.0001 | 0.0019 | 0.0147 | weak |

At Γ:

| ΔE (eV) | Spin | From | To | r² along x, y, z (Å²) | f along x | f along y | f along z | Kind |
| --- | --- | --- | --- | --- | --- | --- | --- | --- |
| 1.064 | 1 | V1 (O p 78% and Pb s 12%) | C1 (O p 97%) | 0.3069, 0.0003, 0.0169 | 0.0857 | 0.0001 | 0.0047 | allowed |
| 1.067 | 2 | V1 (O p 79% and Pb s 12%) | C1 (O p 97%) | 0.0680, 0.0027, 0.0027 | 0.0191 | 0.0008 | 0.0008 | weak |
| 1.092 | 2 | V2 (O p 77%) | C1 (O p 97%) | 0.0024, 0.0421, 0.0014 | 0.0007 | 0.0121 | 0.0004 | weak |
| 1.109 | 1 | V2 (O p 77%) | C1 (O p 97%) | 0.1207, 0.0020, 0.0020 | 0.0351 | 0.0006 | 0.0006 | weak |
| 1.126 | 1 | V1 (O p 78% and Pb s 12%) | C2 (O p 97%) | 0.0097, 0.0010, 0.0329 | 0.0029 | 0.0003 | 0.0097 | weak |
| 1.163 | 2 | V1 (O p 79% and Pb s 12%) | C2 (O p 97%) | 0.0050, 0.0061, 0.0735 | 0.0015 | 0.0019 | 0.0225 | weak |
| 1.171 | 1 | V2 (O p 77%) | C2 (O p 97%) | 0.0550, 0.0902, 0.0351 | 0.0169 | 0.0277 | 0.0108 | weak |
| 1.188 | 2 | V2 (O p 77%) | C2 (O p 97%) | 0.0706, 0.0024, 0.0406 | 0.0220 | 0.0007 | 0.0126 | weak |
| 1.228 | 1 | V1 (O p 78% and Pb s 12%) | C3 (O p 97%) | 0.0205, 0.0266, 0.0925 | 0.0066 | 0.0086 | 0.0298 | weak |
| 1.257 | 1 | V1 (O p 78% and Pb s 12%) | C4 (O p 95%) | 0.0240, 0.0063, 0.0045 | 0.0079 | 0.0021 | 0.0015 | weak |
| 1.273 | 1 | V2 (O p 77%) | C3 (O p 97%) | 0.0011, 0.0155, 0.0726 | 0.0004 | 0.0052 | 0.0243 | weak |
| 1.294 | 2 | V1 (O p 79% and Pb s 12%) | C3 (O p 94%) | 0.0023, 0.0345, 0.0004 | 0.0008 | 0.0117 | 0.0001 | weak |

The lowest transition, at (0.5, 0.5, 0), goes from O p 79% to O p 94%. It is allowed, with f = 0.147 along z.

#### The spectrum

These are rows of VASP's imaginary part, every 0.1 eV and then every 0.5, on the 4×3×2 mesh, from just under the gap, before any shift.

```
  frequency dependent IMAGINARY DIELECTRIC FUNCTION (independent particle, no local field effects) density-density
     E(ev)      X         Y         Z        XY        YZ        ZX
    0.500000    0.000000    0.000000    0.000000    0.000000    0.000000    0.000000
    0.600000    0.000000    0.000000    0.000000    0.000000    0.000000    0.000000
    0.700000    0.000000    0.000000    0.000000    0.000000    0.000000    0.000000
    0.800000    0.300659    0.243203    1.198055    0.032904    0.406536   -0.282159
    0.900000    0.744512    0.403483    0.892541    0.033940    0.316365   -0.119334
    1.000000    1.931518    0.999834    2.718595   -0.318531   -0.027092   -0.276267
    1.100000    1.575324    2.144206    3.032511   -0.288015    1.064444   -0.428751
    1.200000    1.086850    1.175418    1.651246    0.056264    0.389594   -0.332985
    1.300000    1.210648    1.465276    2.354398   -0.032577    0.874258   -0.188348
    1.400000    2.204099    1.279137    2.335486    0.363620   -0.116339    0.245199
    1.500000    0.790700    1.232285    1.760875   -0.182638   -0.012762    0.167350
    1.600000    0.578096    0.785951    0.767795   -0.167848   -0.036400   -0.120689
    1.700000    0.636892    1.518627    1.372923   -0.303668   -0.164635   -0.087302
    1.800000    0.499324    0.796997    0.480182    0.083065   -0.249594    0.041271
    1.900000    0.285156    0.892705    0.219361   -0.082574    0.002100    0.016229
    2.000000    0.344303    0.520527    0.375488    0.082059    0.030183    0.052782
    2.100000    0.327432    0.320268    0.393093   -0.033385   -0.043239   -0.018469
    2.200000    0.551145    0.359922    0.346252   -0.080537    0.022311   -0.005472
    2.300000    0.307801    0.355473    0.273484   -0.025046    0.010530    0.037077
    2.400000    0.253316    0.351293    0.362334   -0.059710    0.003654   -0.041708
    2.500000    0.296800    0.322476    0.726833    0.006623   -0.001739   -0.190868
    2.600000    0.219557    0.235635    0.445733   -0.070854    0.024978   -0.078713
    2.700000    0.201193    0.125160    0.248344   -0.002585    0.022473   -0.001067
    2.800000    0.318597    0.381318    1.838019    0.057280   -0.267074   -0.179355
    2.900000    0.300086    0.408063    4.445492    0.005114   -0.773181   -0.079263
    3.000000    0.566986    0.996001    1.193845   -0.367995    0.638846   -0.120802
    3.100000    0.444654    0.664744    0.698884   -0.145198    0.319668   -0.136402
    3.200000    0.759271    1.215388    0.784511    0.272201    0.431675    0.144756
    3.300000    1.540564    2.360588    0.902538    0.391698    0.272390    0.097649
    3.400000    2.424957    2.195186    1.520539   -0.212237    0.535993   -0.065035
    3.500000    1.014710    1.478068    0.738270   -0.467537    0.310012   -0.016698
    3.600000    0.709450    3.525905    0.647610   -1.104400   -0.641588    0.270364
    3.700000    1.855633    7.058228    0.619946   -1.534193   -0.918538    0.264088
    3.800000    3.399568    4.697725    1.342860   -0.078461    0.312072    1.218763
    3.900000    3.989561    2.315229    1.016775    0.537432    0.066221    1.175506
    4.000000    1.897158    2.565786    0.737559   -0.224297   -0.000608    0.212253
    4.100000    3.429885    1.536856    1.737439   -0.473910    0.062749    0.390379
    4.200000    1.830233    1.387840    0.761823    0.017313    0.065387   -0.184715
    4.300000    2.007961    2.096359    1.363678    0.448558   -0.032738   -0.244735
    4.400000    2.093820    2.277550    1.870236    0.459979    0.089540   -0.503015
    4.500000    2.202092    1.954196    1.164159    0.257656    0.045883   -0.199275
    4.600000    2.551064    2.747916    1.401563   -0.515663    0.009566   -0.152123
    4.700000    2.791857    2.871838    2.564909   -0.606045    0.089983    0.644249
    4.800000    2.417847    1.996772    1.856187    0.064295   -0.041782   -0.050490
    4.900000    2.642851    2.458074    1.440235   -0.270478    0.032118    0.100072
    5.000000    1.940024    2.181148    2.282930   -0.167559   -0.191657   -0.435750
    5.100000    1.421389    1.663752    1.561457   -0.017856   -0.072475   -0.058204
    5.200000    1.695217    2.786351    2.175873   -0.125790   -0.291149   -0.312302
    5.300000    2.171069    3.772109    2.310563   -0.211578   -0.309423   -0.365353
    5.400000    2.811671    3.854490    2.528107   -0.330232   -0.605300   -0.440602
    5.500000    2.513413    2.968169    2.652648   -0.195755   -0.204295   -0.272487
    5.600000    3.450340    3.317064    5.046280    0.145195   -0.630023   -1.098082
    5.700000    3.065028    2.966859    2.703200    0.039776   -0.100294   -0.473273
    5.800000    3.441128    3.300213    2.552400    0.201411   -0.571171   -0.197439
    5.900000    2.297843    2.802511    2.392124   -0.200617   -0.369919   -0.539935
    6.000000    3.141155    2.925423    3.627263   -0.187373   -0.289935   -0.922549
    6.100000    3.108906    2.664689    3.743861    0.253648   -0.496297   -0.777937
    6.200000    3.043249    3.054336    5.789213    0.055469   -0.528146   -1.183278
    6.300000    2.629530    2.611742    3.603435    0.225913   -0.274240   -0.367351
    6.400000    2.898825    2.914598    4.182156   -0.074367    0.033760   -0.521889
    6.500000    3.179648    3.068153    4.270662   -0.163182    0.272679    0.210921
    6.600000    2.711133    2.538537    4.007504   -0.033511    0.502572   -0.106640
    6.700000    2.180796    2.673231    3.266970   -0.104858    0.000048   -0.129805
    6.800000    2.391410    2.571073    3.911067   -0.273285   -0.147582   -0.129802
    6.900000    2.334454    2.451513    3.622913   -0.064490    0.134242   -0.083491
    7.000000    2.108552    2.458162    3.521389    0.091908   -0.158877   -0.168820
    7.100000    2.062145    3.135875    4.082144    0.130098   -0.400388    0.248901
    7.200000    1.691839    2.954916    3.601688   -0.111777   -0.322632    0.128789
    7.300000    1.684828    3.644385    3.959734   -0.252448   -0.441408    0.437366
    7.400000    1.702929    2.725817    4.039991    0.034846   -0.374350    0.082884
    7.500000    1.641161    2.756617    4.374902    0.051635   -0.368995    0.315082
    7.600000    1.842524    3.171787    4.710311    0.015336   -0.607185   -0.055579
    7.700000    1.830678    3.688717    3.862073    0.221256    0.093708    0.131820
    7.800000    1.747936    3.370069    3.342491    0.082630    0.149300    0.122991
    7.900000    1.814839    2.024336    2.712780    0.082310    0.127563    0.249133
    8.000000    1.757509    2.350134    3.079867   -0.032474   -0.179821    0.228712
    8.100000    1.612927    2.180800    2.421569   -0.084785   -0.152026    0.023036
    8.200000    1.739022    2.544491    2.222854   -0.237770    0.000399   -0.017372
    8.300000    1.598746    2.144777    1.968470   -0.064413   -0.002141    0.128108
    8.400000    1.697030    1.820409    2.024374   -0.064875   -0.009433    0.082176
    8.500000    1.838523    1.605270    1.791189    0.150854    0.037671    0.048351
    8.600000    1.566424    1.446746    1.571346    0.078102   -0.026524    0.095487
    8.700000    1.818355    1.534332    1.679339    0.073986   -0.074841    0.157244
    8.800000    1.932121    1.727597    1.650783    0.075906    0.042987    0.151330
    8.900000    1.856467    1.543831    1.622410    0.072181    0.031145   -0.001634
    9.000000    1.685505    1.539873    1.749172   -0.049214    0.000048    0.154518
    9.100000    1.795313    1.761326    1.549336    0.028107   -0.081489    0.162433
    9.200000    1.493322    1.512573    1.523411    0.051823    0.114610    0.219230
    9.300000    1.569368    1.524475    1.500684   -0.007801    0.137190    0.223748
    9.400000    1.788807    1.675088    1.501103   -0.008727    0.109595    0.134848
    9.500000    1.887323    1.656589    1.453537   -0.032299    0.163054    0.229744
    9.600000    1.736803    1.858430    1.491577   -0.105781    0.043915    0.221849
    9.700000    1.587761    1.684203    1.679304    0.033870   -0.044167    0.156405
    9.800000    1.531090    1.980970    1.597548   -0.050773   -0.101987    0.129493
    9.900000    1.686677    1.838972    1.507721   -0.024416    0.014486    0.187570
   10.000000    1.710073    1.891166    1.611505    0.023714    0.019329    0.184944
   10.100000    1.653754    1.641986    1.721308    0.130792    0.156005    0.187665
   10.200000    1.701422    1.978572    1.734282    0.005878    0.118307    0.135338
   10.300000    1.670576    1.760184    1.501365    0.121557   -0.034537    0.088060
   10.400000    1.955189    2.387617    1.730260   -0.219791    0.115176    0.032674
   10.500000    2.110754    2.358960    1.576782   -0.212029    0.093542    0.031331
   10.600000    2.142448    2.157148    1.695593   -0.027447    0.132166    0.117956
   10.700000    1.920616    2.058200    1.642933    0.041600    0.042411    0.107276
   11.000000    2.012301    2.023172    1.786491   -0.019677   -0.102912    0.023490
   11.500000    1.913266    2.187061    1.865984    0.125934    0.055703    0.031917
   12.000000    1.857254    1.809300    1.896293    0.031559    0.068363    0.025332
   12.500000    1.863431    1.729200    1.758733   -0.027342   -0.002070    0.092260
   13.000000    1.726468    1.660709    1.530183   -0.046821   -0.070432   -0.053172
   13.500000    1.582468    1.527130    1.339803   -0.061810    0.070742   -0.045263
   14.000000    1.587159    1.492746    1.355021   -0.043180   -0.047695    0.012857
   14.500000    1.336923    1.491370    1.231367   -0.030794    0.011723    0.009963
   15.000000    1.156946    1.193219    1.144239    0.025081   -0.055154   -0.071537
   15.500000    2.507065    2.603551    6.320255   -0.132481   -1.323800   -1.152876
   16.000000    1.099194    1.009065    1.207258    0.044236   -0.101190   -0.065561
   16.500000    1.048496    1.014268    1.040300    0.062983   -0.060392   -0.080874
   17.000000    0.823031    1.003197    0.948812   -0.002879   -0.052138   -0.013187
   17.500000    0.783504    1.039998    1.007753    0.009070   -0.075714   -0.024276
   18.000000    0.731740    0.940975    0.870070    0.005474   -0.032802   -0.020486
   18.500000    0.641298    0.859249    0.857402    0.006731   -0.009084   -0.046340
   19.000000    0.654003    0.895858    0.898959   -0.012578   -0.023673   -0.049122
   19.500000    0.699739    0.805469    0.950069    0.009080   -0.062659   -0.002795
   20.000000    0.735064    0.684631    0.760472    0.031888    0.015378    0.017085
   20.500000    0.716383    0.700258    0.734371    0.040465    0.000260    0.049123
   21.000000    0.614530    0.583148    0.677696    0.016134    0.016242    0.004329
   21.500000    0.606865    0.540246    0.636945    0.015786    0.003377   -0.003612
   22.000000    0.533317    0.502750    0.550149    0.014156    0.024399    0.014147
   22.500000    0.479990    0.429032    0.446348    0.013052    0.002938    0.022638
   23.000000    0.473514    0.424136    0.454039   -0.020239   -0.011159   -0.001594
   23.500000    0.409589    0.392776    0.423088   -0.012375    0.018129    0.006287
   24.000000    0.430711    0.397095    0.435315   -0.011847    0.012231    0.005766
```

Every transition under 30 eV was moved up by the 0.886 eV that brings the gap to HSE06's, with its dipole kept, and ε₁ was found again. That takes the mean static permittivity from 4.33 to 3.71, with principal values from 3.44 to 3.94.

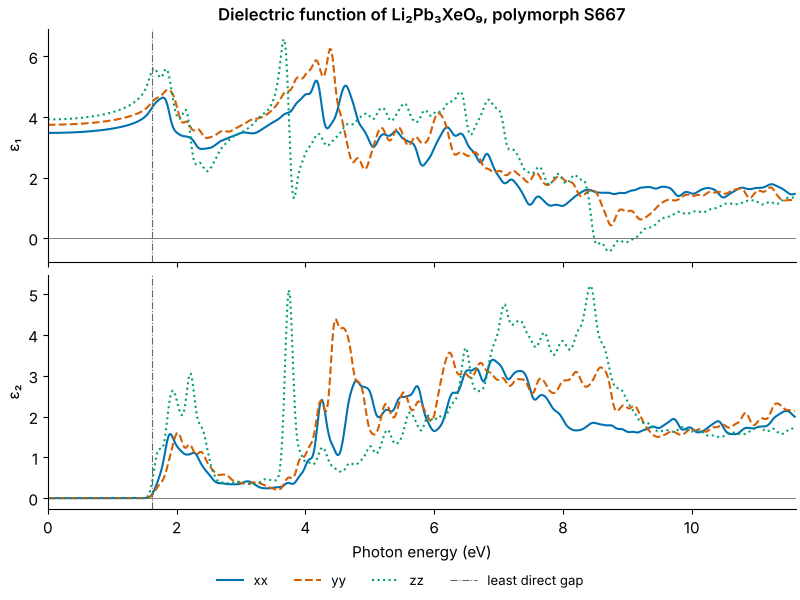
The real (top) and imaginary (bottom) diagonal parts of the dielectric tensor from independent transitions in r²SCAN+rVV10, moved up by 0.89 eV to HSE06's gap, smoothed by 0.05 eV.

The table gives the tensor that results, in the axes above, each value as a mean over 0.02 eV. The complex index is n + ik = √ε, the absorption coefficient is α = 4πk/λ, and the reflectance face on is |(√ε − 1)/(√ε + 1)|². In the table n, k and α are those of the mean of the tensor's diagonal, and R is the mean over its three principal polarisations.

| Energy (eV) | ε₁ xx | ε₁ yy | ε₁ zz | ε₁ xy | ε₁ xz | ε₁ yz | ε₂ xx | ε₂ yy | ε₂ zz | ε₂ xy | ε₂ xz | ε₂ yz | n | k | α (1/µm) | R (%) |
| --- | --- | --- | --- | --- | --- | --- | --- | --- | --- | --- | --- | --- | --- | --- | --- | --- |
| 0.0 | 3.47 | 3.74 | 3.92 | -0.08 | -0.09 | 0.02 | 0.00 | 0.00 | 0.00 | 0.00 | 0.00 | 0.00 | 1.927 | 0.000 | 0.00 | 10.0 |
| 0.5 | 3.50 | 3.78 | 3.97 | -0.08 | -0.09 | 0.02 | 0.00 | 0.00 | 0.00 | 0.00 | 0.00 | 0.00 | 1.936 | 0.000 | 0.00 | 10.2 |
| 0.7 | 3.54 | 3.81 | 4.02 | -0.09 | -0.10 | 0.03 | 0.00 | 0.00 | 0.00 | 0.00 | 0.00 | 0.00 | 1.946 | 0.000 | 0.00 | 10.3 |
| 0.8 | 3.56 | 3.83 | 4.06 | -0.09 | -0.10 | 0.03 | 0.00 | 0.00 | 0.00 | 0.00 | 0.00 | 0.00 | 1.953 | 0.000 | 0.00 | 10.4 |
| 0.9 | 3.58 | 3.86 | 4.10 | -0.09 | -0.10 | 0.04 | 0.00 | 0.00 | 0.00 | 0.00 | 0.00 | 0.00 | 1.961 | 0.000 | 0.00 | 10.5 |
| 1.0 | 3.61 | 3.89 | 4.15 | -0.09 | -0.11 | 0.04 | 0.00 | 0.00 | 0.00 | 0.00 | 0.00 | 0.00 | 1.971 | 0.000 | 0.00 | 10.7 |
| 1.1 | 3.65 | 3.93 | 4.22 | -0.09 | -0.12 | 0.05 | 0.00 | 0.00 | 0.00 | 0.00 | 0.00 | 0.00 | 1.984 | 0.000 | 0.00 | 10.9 |
| 1.2 | 3.70 | 3.98 | 4.31 | -0.10 | -0.13 | 0.06 | 0.00 | 0.00 | 0.00 | 0.00 | 0.00 | 0.00 | 1.999 | 0.000 | 0.00 | 11.1 |
| 1.3 | 3.77 | 4.04 | 4.42 | -0.10 | -0.14 | 0.08 | 0.00 | 0.00 | 0.00 | 0.00 | 0.00 | 0.00 | 2.018 | 0.000 | 0.00 | 11.4 |
| 1.4 | 3.85 | 4.12 | 4.58 | -0.11 | -0.16 | 0.11 | 0.00 | 0.00 | 0.00 | 0.00 | 0.00 | 0.00 | 2.045 | 0.000 | 0.00 | 11.7 |
| 1.5 | 3.98 | 4.23 | 4.82 | -0.12 | -0.19 | 0.15 | 0.00 | 0.00 | 0.00 | 0.00 | 0.00 | 0.00 | 2.084 | 0.000 | 0.00 | 12.3 |
| 1.6 | 4.21 | 4.42 | 5.37 | -0.12 | -0.29 | 0.28 | 0.00 | 0.00 | 0.00 | 0.00 | 0.00 | 0.00 | 2.161 | 0.000 | 0.00 | 13.4 |
| 1.7 | 4.54 | 4.66 | 5.54 | -0.13 | -0.26 | 0.24 | 0.38 | 0.29 | 1.44 | 0.05 | -0.34 | 0.46 | 2.222 | 0.158 | 2.73 | 14.7 |
| 1.8 | 4.65 | 4.72 | 5.29 | -0.34 | -0.09 | -0.14 | 0.76 | 0.35 | 0.77 | 0.01 | -0.08 | 0.25 | 2.216 | 0.141 | 2.58 | 14.5 |
| 1.9 | 3.89 | 4.89 | 5.30 | -0.15 | -0.31 | 0.31 | 2.06 | 1.11 | 3.02 | -0.34 | -0.32 | -0.03 | 2.215 | 0.466 | 8.96 | 16.1 |
| 2.0 | 3.43 | 4.30 | 3.65 | 0.11 | 0.04 | -0.01 | 1.58 | 1.96 | 2.62 | -0.27 | -0.42 | 0.92 | 2.013 | 0.510 | 10.34 | 14.1 |
| 2.1 | 3.24 | 3.42 | 3.92 | -0.19 | 0.01 | -0.21 | 1.28 | 1.18 | 2.02 | -0.14 | -0.78 | 0.45 | 1.918 | 0.389 | 8.28 | 11.8 |
| 2.2 | 3.17 | 3.74 | 4.11 | -0.09 | 0.34 | -0.58 | 1.16 | 1.89 | 4.74 | -0.07 | -0.16 | 0.80 | 2.021 | 0.643 | 14.33 | 15.5 |
| 2.3 | 2.80 | 3.52 | 2.05 | -0.36 | 0.23 | -0.51 | 1.45 | 1.02 | 1.94 | 0.08 | 0.14 | -0.10 | 1.724 | 0.426 | 9.93 | 9.8 |
| 2.4 | 2.91 | 3.33 | 2.47 | -0.01 | -0.16 | -0.29 | 0.80 | 1.29 | 1.87 | -0.21 | 0.13 | -0.12 | 1.746 | 0.379 | 9.21 | 9.4 |
| 2.5 | 3.04 | 3.42 | 2.31 | -0.12 | -0.13 | -0.08 | 0.69 | 0.91 | 0.95 | -0.31 | -0.17 | -0.03 | 1.727 | 0.246 | 6.24 | 7.9 |
| 2.6 | 3.07 | 3.25 | 2.51 | 0.11 | 0.02 | -0.12 | 0.44 | 0.70 | 0.58 | -0.09 | -0.14 | -0.07 | 1.723 | 0.166 | 4.38 | 7.4 |
| 2.7 | 3.28 | 3.53 | 3.07 | 0.00 | 0.08 | -0.14 | 0.44 | 0.70 | 0.45 | 0.00 | 0.01 | -0.10 | 1.820 | 0.145 | 3.96 | 8.7 |
| 2.8 | 3.37 | 3.39 | 3.30 | -0.07 | 0.04 | -0.06 | 0.33 | 0.65 | 0.32 | -0.11 | 0.00 | 0.00 | 1.835 | 0.118 | 3.35 | 8.9 |
| 2.9 | 3.43 | 3.65 | 3.49 | 0.01 | -0.01 | -0.17 | 0.40 | 0.49 | 0.41 | 0.08 | 0.03 | 0.05 | 1.880 | 0.115 | 3.39 | 9.5 |
| 3.0 | 3.51 | 3.79 | 3.53 | -0.08 | -0.01 | -0.17 | 0.33 | 0.34 | 0.39 | -0.02 | 0.01 | -0.04 | 1.903 | 0.094 | 2.85 | 9.8 |
| 3.1 | 3.46 | 3.85 | 3.65 | -0.04 | 0.01 | -0.13 | 0.48 | 0.37 | 0.40 | -0.04 | 0.00 | 0.00 | 1.915 | 0.109 | 3.44 | 10.0 |
| 3.2 | 3.44 | 3.93 | 3.80 | -0.09 | -0.07 | -0.07 | 0.35 | 0.44 | 0.31 | -0.08 | 0.03 | 0.02 | 1.932 | 0.095 | 3.07 | 10.2 |
| 3.3 | 3.56 | 4.00 | 4.04 | -0.06 | -0.10 | -0.07 | 0.27 | 0.44 | 0.41 | -0.07 | -0.06 | 0.03 | 1.969 | 0.095 | 3.16 | 10.7 |
| 3.4 | 3.69 | 4.08 | 4.11 | -0.07 | -0.01 | -0.16 | 0.25 | 0.29 | 0.50 | -0.05 | -0.09 | 0.03 | 1.991 | 0.087 | 2.98 | 11.0 |
| 3.5 | 3.87 | 4.26 | 4.56 | 0.01 | -0.05 | -0.21 | 0.22 | 0.21 | 0.39 | -0.06 | -0.05 | 0.01 | 2.058 | 0.067 | 2.37 | 12.0 |
| 3.6 | 3.97 | 4.54 | 5.39 | -0.05 | -0.07 | -0.27 | 0.27 | 0.18 | 0.38 | 0.00 | -0.04 | 0.01 | 2.154 | 0.064 | 2.34 | 13.3 |
| 3.7 | 4.23 | 4.98 | 9.04 | -0.09 | -0.28 | -0.73 | 0.38 | 0.50 | 3.33 | 0.05 | -0.37 | -0.56 | 2.482 | 0.283 | 10.60 | 17.9 |
| 3.8 | 4.21 | 4.84 | -0.53 | -0.22 | 0.32 | 0.96 | 0.29 | 0.37 | 3.12 | -0.01 | -0.01 | -0.56 | 1.725 | 0.365 | 14.07 | 19.2 |
| 3.9 | 4.61 | 5.55 | 2.64 | -0.23 | 0.00 | 0.58 | 0.77 | 1.51 | 1.73 | -0.56 | -0.16 | 1.03 | 2.090 | 0.321 | 12.67 | 13.4 |
| 4.0 | 5.01 | 5.58 | 2.93 | 0.38 | 0.30 | 0.07 | 0.70 | 0.83 | 0.77 | 0.02 | -0.07 | 0.35 | 2.131 | 0.180 | 7.29 | 13.1 |
| 4.1 | 4.64 | 5.37 | 2.97 | -0.16 | 0.12 | -0.29 | 0.74 | 1.16 | 0.74 | 0.30 | 0.18 | 0.33 | 2.091 | 0.210 | 8.72 | 12.7 |
| 4.2 | 5.83 | 6.08 | 3.63 | -0.63 | -0.33 | 0.08 | 2.17 | 2.61 | 1.10 | 0.48 | -0.18 | 0.42 | 2.315 | 0.424 | 18.05 | 16.9 |
| 4.3 | 3.40 | 4.89 | 2.94 | -0.57 | 0.36 | -0.65 | 2.18 | 1.99 | 1.38 | -0.17 | 0.00 | 0.49 | 1.989 | 0.465 | 20.28 | 13.2 |
| 4.4 | 4.09 | 8.20 | 3.21 | -0.80 | 0.48 | -1.02 | 1.41 | 2.93 | 0.78 | -0.57 | 0.13 | 0.30 | 2.303 | 0.371 | 16.54 | 15.5 |
| 4.5 | 4.24 | 4.07 | 3.38 | 0.33 | 0.17 | -0.48 | 0.86 | 3.73 | 0.70 | -1.11 | 0.35 | -0.74 | 2.021 | 0.436 | 19.90 | 14.2 |
| 4.6 | 5.07 | 3.10 | 3.67 | 0.82 | 0.16 | 0.23 | 1.52 | 4.56 | 0.61 | -0.57 | 0.22 | -0.65 | 2.059 | 0.542 | 25.26 | 16.6 |
| 4.7 | 4.18 | 2.27 | 3.46 | 0.30 | -0.33 | -0.07 | 2.76 | 4.19 | 1.01 | -0.32 | 0.85 | 0.14 | 1.942 | 0.683 | 32.54 | 16.4 |
| 4.8 | 3.53 | 3.10 | 3.81 | -0.31 | -0.87 | -0.18 | 3.26 | 2.63 | 0.85 | -0.03 | 0.61 | -0.11 | 1.952 | 0.576 | 28.02 | 14.7 |
| 4.9 | 4.00 | 2.26 | 4.14 | 0.77 | 0.29 | 0.31 | 3.08 | 2.83 | 1.16 | 0.24 | 0.74 | 0.43 | 1.957 | 0.602 | 29.90 | 15.0 |
| 5.0 | 3.18 | 2.77 | 4.16 | 0.51 | -0.62 | -0.07 | 3.21 | 1.54 | 1.72 | -0.26 | 0.45 | 0.07 | 1.920 | 0.561 | 28.42 | 13.8 |
| 5.1 | 3.14 | 3.36 | 4.17 | 0.34 | -0.71 | -0.23 | 1.87 | 1.47 | 0.92 | 0.06 | -0.25 | 0.03 | 1.922 | 0.369 | 19.08 | 11.4 |
| 5.2 | 3.53 | 3.85 | 4.38 | 0.28 | -0.32 | -0.18 | 2.02 | 2.22 | 1.35 | 0.49 | -0.22 | -0.04 | 2.031 | 0.458 | 24.16 | 13.6 |
| 5.3 | 3.29 | 3.01 | 3.73 | -0.29 | -0.26 | -0.19 | 2.15 | 2.25 | 1.77 | 0.43 | -0.44 | 0.04 | 1.907 | 0.539 | 28.94 | 12.9 |
| 5.4 | 3.65 | 3.60 | 4.14 | -0.54 | -0.10 | -0.28 | 2.16 | 1.88 | 1.26 | 0.11 | -0.20 | 0.02 | 1.998 | 0.443 | 24.23 | 13.2 |
| 5.5 | 3.17 | 3.59 | 4.35 | -0.16 | 0.44 | -0.14 | 2.49 | 2.95 | 1.52 | -0.44 | 0.05 | 0.03 | 2.009 | 0.576 | 32.13 | 14.7 |
| 5.6 | 3.04 | 2.69 | 4.13 | 0.30 | -0.37 | -0.34 | 2.58 | 2.44 | 2.48 | -0.39 | 0.54 | 0.07 | 1.925 | 0.649 | 36.81 | 14.6 |
| 5.7 | 3.30 | 3.61 | 3.91 | -0.15 | -0.50 | -0.26 | 2.58 | 2.14 | 2.00 | -0.03 | -0.09 | -0.04 | 1.981 | 0.566 | 32.68 | 14.0 |
| 5.8 | 1.96 | 2.97 | 4.04 | 0.02 | -0.67 | -0.39 | 2.25 | 2.26 | 1.42 | -0.28 | 0.05 | -0.02 | 1.813 | 0.545 | 32.06 | 12.6 |
| 5.9 | 2.59 | 3.09 | 4.15 | 0.16 | -0.40 | -0.29 | 1.99 | 2.09 | 2.61 | -0.18 | -0.57 | -0.25 | 1.902 | 0.585 | 35.01 | 13.0 |
| 6.0 | 3.03 | 4.02 | 4.19 | 0.05 | -0.36 | -0.29 | 1.47 | 1.79 | 1.58 | -0.02 | -0.04 | -0.11 | 1.978 | 0.408 | 24.82 | 12.4 |
| 6.1 | 3.34 | 4.14 | 3.94 | -0.13 | -0.32 | -0.31 | 1.69 | 2.96 | 2.06 | -0.16 | -0.27 | -0.33 | 2.027 | 0.551 | 34.09 | 14.2 |
| 6.2 | 3.77 | 3.64 | 4.45 | 0.23 | -0.51 | -0.46 | 2.19 | 3.65 | 2.02 | -0.18 | -0.38 | -0.39 | 2.085 | 0.628 | 39.49 | 16.0 |
| 6.3 | 3.25 | 2.41 | 4.35 | 0.02 | -0.03 | 0.24 | 2.68 | 3.45 | 2.38 | -0.39 | -0.32 | -0.35 | 1.964 | 0.722 | 46.12 | 16.2 |
| 6.4 | 3.54 | 2.94 | 4.86 | 0.21 | -0.43 | -0.17 | 2.55 | 3.03 | 2.56 | -0.22 | -0.23 | -0.16 | 2.054 | 0.661 | 42.89 | 16.1 |
| 6.5 | 3.11 | 2.57 | 3.46 | 0.33 | -0.11 | 0.02 | 3.34 | 3.15 | 4.89 | 0.19 | -1.03 | -0.56 | 1.989 | 0.954 | 62.83 | 18.9 |
| 6.6 | 2.88 | 2.75 | 3.48 | 0.14 | 0.17 | -0.25 | 3.12 | 2.88 | 2.60 | 0.03 | -0.33 | -0.19 | 1.899 | 0.755 | 50.51 | 15.5 |
| 6.7 | 2.25 | 2.71 | 3.97 | -0.18 | -0.41 | -0.12 | 3.23 | 3.31 | 2.64 | 0.02 | -0.25 | -0.55 | 1.904 | 0.803 | 54.54 | 16.4 |
| 6.8 | 3.07 | 2.22 | 4.67 | 0.50 | -0.67 | 0.14 | 2.43 | 2.63 | 2.58 | -0.05 | -0.66 | -0.29 | 1.937 | 0.658 | 45.33 | 14.9 |
| 6.9 | 2.41 | 2.13 | 4.46 | 0.26 | 0.04 | -0.20 | 3.20 | 2.97 | 3.77 | -0.19 | -0.89 | -0.37 | 1.932 | 0.858 | 59.98 | 17.3 |
| 7.0 | 2.07 | 2.21 | 4.32 | 0.48 | 0.02 | -0.01 | 3.10 | 2.58 | 3.77 | 0.37 | -0.79 | -0.50 | 1.888 | 0.833 | 59.13 | 16.4 |
| 7.1 | 1.68 | 1.91 | 3.17 | -0.17 | 0.59 | 0.47 | 2.99 | 2.93 | 5.47 | 0.07 | -1.02 | -0.49 | 1.826 | 1.040 | 74.83 | 19.0 |
| 7.2 | 2.22 | 2.26 | 3.37 | -0.17 | 0.36 | 0.54 | 2.96 | 2.68 | 4.02 | 0.24 | -0.66 | -0.24 | 1.839 | 0.875 | 63.87 | 16.7 |
| 7.3 | 1.82 | 1.95 | 2.84 | -0.06 | 0.84 | 0.61 | 3.03 | 2.85 | 4.15 | -0.04 | -0.51 | 0.10 | 1.762 | 0.949 | 70.19 | 17.8 |
| 7.4 | 1.42 | 1.99 | 2.08 | -0.11 | 0.59 | 0.28 | 3.19 | 3.09 | 4.14 | -0.17 | 0.16 | 0.29 | 1.696 | 1.024 | 76.77 | 18.6 |
| 7.5 | 0.90 | 1.79 | 2.13 | -0.11 | 0.45 | -0.12 | 2.50 | 2.46 | 3.99 | -0.08 | -0.13 | 0.48 | 1.580 | 0.944 | 71.77 | 16.4 |
| 7.6 | 1.63 | 2.50 | 2.61 | -0.05 | 0.38 | -0.12 | 2.54 | 3.03 | 3.53 | -0.14 | -0.19 | 0.02 | 1.734 | 0.874 | 67.32 | 15.9 |
| 7.7 | 1.32 | 1.98 | 2.39 | 0.06 | 0.39 | -0.02 | 2.55 | 2.88 | 4.24 | -0.27 | -0.16 | -0.07 | 1.679 | 0.960 | 74.91 | 16.9 |
| 7.8 | 1.02 | 1.84 | 1.58 | 0.26 | 0.38 | -0.24 | 2.29 | 2.50 | 3.47 | -0.03 | -0.07 | 0.09 | 1.518 | 0.908 | 71.75 | 15.5 |
| 7.9 | 1.15 | 2.01 | 2.16 | 0.10 | 0.58 | -0.30 | 2.10 | 2.50 | 3.49 | 0.08 | -0.13 | -0.19 | 1.580 | 0.852 | 68.25 | 14.7 |
| 8.0 | 0.97 | 1.86 | 1.82 | -0.05 | 0.51 | -0.09 | 1.94 | 3.03 | 4.06 | 0.06 | 0.21 | -0.35 | 1.571 | 0.958 | 77.67 | 16.5 |
| 8.1 | 1.22 | 1.80 | 1.77 | 0.12 | 0.47 | 0.05 | 1.72 | 2.96 | 3.56 | -0.09 | 0.14 | -0.29 | 1.544 | 0.890 | 73.07 | 14.8 |
| 8.2 | 1.42 | 1.65 | 2.30 | 0.11 | 0.20 | -0.07 | 1.65 | 3.39 | 4.09 | -0.15 | 0.39 | -0.33 | 1.632 | 0.933 | 77.54 | 15.8 |
| 8.3 | 1.55 | 1.35 | 1.93 | 0.15 | 0.24 | 0.10 | 1.70 | 2.69 | 4.03 | 0.03 | 0.08 | -0.37 | 1.556 | 0.902 | 75.84 | 14.9 |
| 8.4 | 1.64 | 1.54 | 1.37 | 0.13 | -0.01 | 0.09 | 1.80 | 2.89 | 5.21 | 0.09 | 0.20 | -0.50 | 1.604 | 1.028 | 87.50 | 17.2 |
| 8.5 | 1.48 | 1.32 | -1.03 | -0.01 | 0.44 | 0.78 | 1.85 | 2.98 | 3.99 | -0.04 | 0.01 | -0.36 | 1.340 | 1.098 | 94.56 | 20.8 |
| 8.6 | 1.49 | 0.66 | -0.23 | -0.01 | 0.27 | 0.20 | 1.80 | 3.16 | 3.59 | 0.17 | 0.12 | -0.08 | 1.334 | 1.067 | 93.05 | 19.3 |
| 8.7 | 1.52 | 0.46 | -0.61 | -0.08 | 0.28 | 0.29 | 1.75 | 3.31 | 3.27 | 0.08 | 0.15 | 0.16 | 1.278 | 1.086 | 95.72 | 20.6 |
| 8.8 | 1.37 | 0.55 | -0.26 | -0.10 | 0.12 | 0.09 | 1.75 | 1.92 | 2.63 | 0.06 | 0.22 | 0.11 | 1.167 | 0.900 | 80.24 | 16.1 |
| 8.9 | 1.52 | 0.95 | -0.15 | -0.08 | 0.07 | 0.12 | 1.76 | 2.17 | 2.80 | -0.01 | 0.21 | -0.06 | 1.254 | 0.894 | 80.68 | 15.6 |
| 9.0 | 1.49 | 0.72 | -0.18 | -0.05 | 0.04 | 0.20 | 1.59 | 2.07 | 2.37 | -0.07 | 0.02 | -0.13 | 1.183 | 0.850 | 77.52 | 15.1 |
| 9.1 | 1.54 | 0.89 | -0.01 | 0.05 | 0.18 | 0.22 | 1.72 | 2.49 | 2.19 | -0.24 | 0.02 | 0.03 | 1.243 | 0.860 | 79.29 | 15.3 |
| 9.2 | 1.73 | 0.54 | 0.13 | 0.10 | 0.12 | 0.13 | 1.66 | 2.04 | 1.84 | -0.07 | 0.12 | 0.02 | 1.186 | 0.779 | 72.65 | 13.7 |
| 9.3 | 1.66 | 0.68 | 0.34 | 0.24 | 0.08 | 0.14 | 1.65 | 1.74 | 1.88 | -0.03 | 0.05 | 0.01 | 1.196 | 0.734 | 69.18 | 12.2 |
| 9.4 | 1.63 | 0.84 | 0.32 | 0.11 | 0.15 | 0.09 | 1.77 | 1.52 | 1.72 | 0.12 | 0.03 | 0.02 | 1.192 | 0.700 | 66.72 | 11.2 |
| 9.5 | 1.72 | 1.14 | 0.62 | 0.02 | 0.17 | 0.05 | 1.66 | 1.48 | 1.61 | 0.10 | 0.04 | -0.06 | 1.249 | 0.634 | 61.02 | 9.3 |
| 9.6 | 1.67 | 1.24 | 0.69 | 0.05 | 0.12 | 0.17 | 1.82 | 1.54 | 1.69 | 0.09 | 0.14 | -0.06 | 1.279 | 0.658 | 64.00 | 9.7 |
| 9.7 | 1.65 | 1.22 | 0.70 | -0.03 | 0.03 | 0.14 | 1.99 | 1.70 | 1.59 | 0.08 | 0.11 | 0.04 | 1.287 | 0.683 | 67.15 | 10.1 |
| 9.8 | 1.24 | 1.27 | 0.93 | -0.11 | 0.23 | 0.11 | 1.74 | 1.56 | 1.70 | 0.04 | 0.04 | 0.05 | 1.259 | 0.662 | 65.80 | 9.4 |
| 9.9 | 1.57 | 1.47 | 0.77 | 0.00 | 0.19 | 0.07 | 1.72 | 1.58 | 1.75 | -0.02 | 0.16 | -0.01 | 1.299 | 0.649 | 65.07 | 9.4 |
| 10.0 | 1.45 | 1.35 | 0.92 | -0.02 | 0.20 | 0.24 | 1.77 | 1.75 | 1.60 | 0.00 | 0.16 | -0.03 | 1.295 | 0.659 | 66.82 | 9.5 |
| 10.1 | 1.62 | 1.59 | 0.98 | -0.02 | 0.12 | 0.18 | 1.56 | 1.67 | 1.67 | 0.07 | 0.22 | 0.13 | 1.331 | 0.614 | 62.85 | 8.6 |
| 10.2 | 1.66 | 1.37 | 0.84 | -0.05 | 0.06 | 0.12 | 1.64 | 1.51 | 1.52 | -0.02 | 0.24 | 0.15 | 1.286 | 0.605 | 62.54 | 8.3 |
| 10.3 | 1.64 | 1.60 | 1.01 | -0.01 | 0.11 | 0.08 | 1.82 | 1.78 | 1.57 | 0.01 | 0.18 | 0.12 | 1.351 | 0.638 | 66.65 | 9.1 |
| 10.4 | 1.60 | 1.53 | 1.03 | -0.06 | 0.02 | -0.03 | 1.97 | 1.65 | 1.48 | -0.02 | 0.22 | 0.14 | 1.337 | 0.637 | 67.11 | 8.9 |
| 10.5 | 1.25 | 1.43 | 1.11 | -0.02 | -0.04 | -0.07 | 1.66 | 1.91 | 1.49 | -0.14 | 0.19 | 0.02 | 1.298 | 0.649 | 69.07 | 8.9 |
| 10.6 | 1.48 | 1.57 | 1.12 | 0.00 | 0.00 | -0.01 | 1.57 | 1.70 | 1.61 | 0.02 | 0.17 | -0.01 | 1.329 | 0.613 | 65.82 | 8.4 |
| 10.7 | 1.58 | 1.52 | 1.09 | 0.01 | 0.01 | 0.07 | 1.50 | 1.89 | 1.57 | -0.03 | 0.13 | -0.10 | 1.334 | 0.620 | 67.20 | 8.6 |
| 10.8 | 1.67 | 1.80 | 1.17 | -0.10 | 0.01 | 0.11 | 1.74 | 2.17 | 1.53 | -0.17 | 0.17 | 0.00 | 1.401 | 0.647 | 70.80 | 9.4 |
| 10.9 | 1.59 | 1.21 | 1.25 | 0.16 | -0.03 | 0.15 | 1.69 | 1.83 | 1.64 | 0.05 | 0.18 | 0.06 | 1.330 | 0.647 | 71.46 | 9.1 |
| 11.0 | 1.71 | 1.66 | 1.26 | -0.06 | -0.10 | 0.09 | 1.68 | 1.71 | 1.73 | 0.12 | 0.17 | 0.16 | 1.386 | 0.615 | 68.55 | 8.8 |
| 11.1 | 1.66 | 1.49 | 1.05 | 0.02 | -0.08 | -0.08 | 1.71 | 1.99 | 1.72 | 0.02 | 0.14 | 0.09 | 1.358 | 0.665 | 74.85 | 9.7 |
| 11.2 | 1.75 | 1.68 | 1.27 | -0.18 | -0.09 | 0.09 | 1.69 | 1.76 | 1.55 | 0.10 | 0.08 | -0.02 | 1.389 | 0.600 | 68.10 | 8.6 |
| 11.3 | 1.70 | 1.34 | 1.00 | 0.01 | -0.02 | 0.02 | 2.03 | 2.30 | 1.67 | -0.16 | 0.11 | 0.12 | 1.370 | 0.730 | 83.62 | 11.0 |
| 11.4 | 1.64 | 1.15 | 1.20 | 0.12 | -0.02 | -0.02 | 2.06 | 2.28 | 1.56 | -0.20 | 0.01 | 0.08 | 1.361 | 0.722 | 83.47 | 10.8 |
| 11.5 | 1.48 | 1.30 | 1.37 | 0.05 | -0.04 | -0.06 | 2.16 | 2.17 | 1.72 | -0.07 | 0.10 | 0.12 | 1.383 | 0.729 | 84.92 | 10.9 |
| 11.6 | 1.50 | 1.30 | 1.39 | 0.10 | -0.04 | -0.02 | 1.95 | 2.13 | 1.70 | 0.06 | 0.11 | 0.05 | 1.373 | 0.701 | 82.38 | 10.3 |
| 12.0 | 1.18 | 0.95 | 1.21 | 0.05 | -0.07 | 0.03 | 2.10 | 2.08 | 1.87 | -0.04 | 0.09 | -0.09 | 1.307 | 0.770 | 93.64 | 11.7 |
| 12.5 | 1.08 | 0.92 | 0.98 | -0.04 | -0.06 | -0.04 | 1.75 | 1.95 | 1.90 | 0.10 | 0.03 | 0.08 | 1.247 | 0.748 | 94.75 | 11.1 |
| 13.0 | 0.96 | 0.58 | 0.67 | 0.02 | -0.01 | -0.02 | 2.06 | 1.97 | 1.99 | 0.09 | 0.03 | 0.04 | 1.199 | 0.837 | 110.27 | 13.4 |
| 13.5 | 0.66 | 0.60 | 0.38 | -0.07 | -0.16 | 0.00 | 1.95 | 1.72 | 1.80 | 0.02 | 0.04 | 0.04 | 1.106 | 0.824 | 112.69 | 13.6 |
| 14.0 | 0.65 | 0.52 | 0.50 | 0.04 | -0.03 | 0.03 | 1.62 | 1.64 | 1.44 | -0.06 | -0.02 | 0.03 | 1.053 | 0.744 | 105.53 | 11.7 |
| 14.5 | 0.63 | 0.50 | 0.47 | 0.00 | 0.01 | -0.09 | 1.70 | 1.51 | 1.44 | -0.04 | -0.06 | 0.02 | 1.042 | 0.744 | 109.31 | 11.8 |
| 15.0 | 0.26 | 0.56 | 0.38 | 0.01 | -0.05 | 0.01 | 1.40 | 1.44 | 1.25 | -0.04 | 0.01 | 0.00 | 0.955 | 0.715 | 108.68 | 12.0 |
| 15.5 | 0.63 | 0.38 | 0.56 | 0.08 | -0.06 | 0.02 | 1.22 | 1.29 | 1.23 | -0.04 | -0.05 | -0.02 | 0.968 | 0.644 | 101.14 | 9.8 |
| 16.0 | 0.86 | 0.70 | 0.63 | 0.01 | 0.00 | 0.00 | 1.14 | 1.21 | 1.06 | 0.03 | -0.02 | -0.04 | 1.019 | 0.558 | 90.47 | 7.2 |
| 16.5 | -1.19 | -0.51 | 0.09 | 0.11 | -0.35 | -0.11 | 3.09 | 1.51 | 1.40 | 0.20 | 0.50 | 0.13 | 0.876 | 1.144 | 191.25 | 26.2 |
| 17.0 | 0.09 | 0.30 | 0.44 | 0.04 | 0.02 | -0.05 | 1.03 | 1.01 | 1.09 | 0.01 | -0.04 | -0.07 | 0.823 | 0.634 | 109.19 | 12.0 |
| 17.5 | 0.20 | 0.41 | 0.39 | 0.03 | 0.00 | 0.01 | 1.01 | 1.05 | 1.08 | 0.06 | -0.08 | -0.06 | 0.847 | 0.618 | 109.63 | 10.8 |
| 18.0 | 0.29 | 0.43 | 0.47 | 0.01 | 0.01 | -0.04 | 0.86 | 1.03 | 0.99 | 0.00 | -0.04 | -0.06 | 0.848 | 0.568 | 103.57 | 9.4 |
| 18.5 | 0.32 | 0.35 | 0.40 | -0.01 | 0.01 | 0.04 | 0.77 | 0.95 | 0.91 | 0.03 | -0.06 | -0.07 | 0.808 | 0.544 | 102.05 | 9.4 |
| 19.0 | 0.37 | 0.33 | 0.53 | 0.01 | 0.01 | 0.00 | 0.70 | 0.99 | 0.84 | 0.04 | -0.04 | -0.04 | 0.821 | 0.514 | 98.91 | 8.4 |
| 19.5 | 0.41 | 0.32 | 0.46 | 0.00 | 0.03 | 0.01 | 0.67 | 0.91 | 0.86 | 0.00 | -0.04 | -0.04 | 0.807 | 0.504 | 99.60 | 8.3 |
| 20.0 | 0.45 | 0.18 | 0.37 | 0.00 | 0.04 | 0.01 | 0.63 | 0.84 | 0.95 | -0.02 | -0.04 | -0.05 | 0.776 | 0.519 | 105.22 | 9.5 |
| 20.5 | 0.53 | 0.27 | 0.28 | 0.03 | 0.05 | 0.05 | 0.67 | 0.74 | 0.85 | 0.02 | 0.02 | -0.06 | 0.774 | 0.488 | 101.30 | 8.8 |
| 21.0 | 0.44 | 0.26 | 0.18 | 0.01 | 0.04 | 0.05 | 0.72 | 0.67 | 0.71 | 0.01 | 0.03 | -0.02 | 0.727 | 0.483 | 102.79 | 9.9 |
| 21.5 | 0.49 | 0.34 | 0.38 | -0.03 | 0.02 | 0.06 | 0.65 | 0.64 | 0.68 | 0.02 | 0.02 | 0.00 | 0.767 | 0.427 | 92.98 | 7.3 |
| 22.0 | 0.43 | 0.35 | 0.30 | 0.00 | 0.02 | 0.04 | 0.72 | 0.62 | 0.71 | 0.02 | 0.02 | 0.01 | 0.751 | 0.456 | 101.62 | 8.3 |
| 22.5 | 0.38 | 0.33 | 0.25 | -0.01 | -0.02 | 0.03 | 0.64 | 0.55 | 0.61 | 0.03 | 0.00 | 0.00 | 0.708 | 0.423 | 96.49 | 8.6 |
| 23.0 | 0.43 | 0.36 | 0.33 | -0.01 | 0.00 | 0.02 | 0.53 | 0.49 | 0.55 | 0.01 | 0.01 | 0.02 | 0.714 | 0.366 | 85.34 | 7.1 |
| 23.5 | 0.43 | 0.39 | 0.38 | -0.01 | -0.01 | 0.03 | 0.51 | 0.43 | 0.46 | 0.02 | 0.00 | 0.01 | 0.713 | 0.329 | 78.25 | 6.3 |
| 24.0 | 0.44 | 0.43 | 0.40 | -0.01 | 0.00 | 0.04 | 0.45 | 0.43 | 0.46 | 0.00 | -0.01 | -0.01 | 0.721 | 0.310 | 75.42 | 5.7 |
| 24.5 | 0.48 | 0.43 | 0.40 | -0.02 | 0.02 | 0.03 | 0.42 | 0.40 | 0.43 | -0.01 | 0.01 | 0.03 | 0.721 | 0.289 | 71.81 | 5.4 |
| 25.0 | 0.49 | 0.47 | 0.40 | 0.00 | 0.00 | 0.02 | 0.42 | 0.38 | 0.43 | -0.01 | 0.02 | 0.02 | 0.730 | 0.283 | 71.76 | 5.0 |

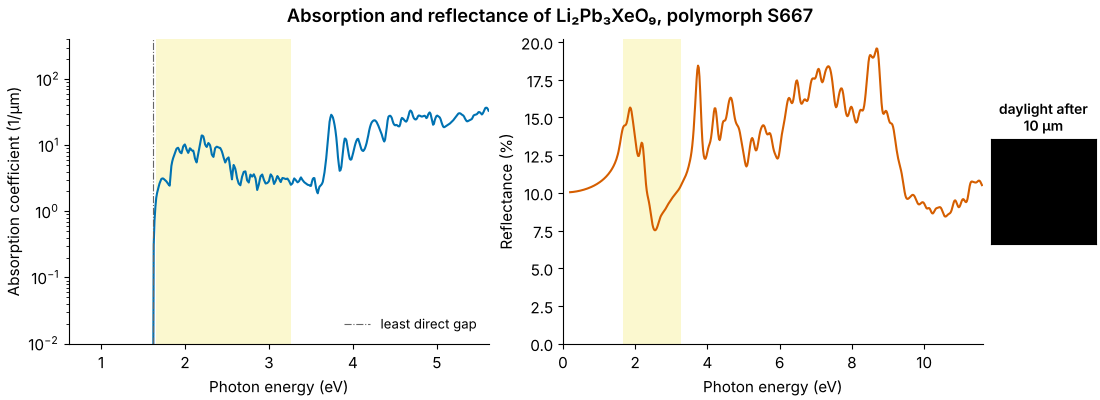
The absorption coefficient of the mean permittivity (left), and the reflectance face on as a mean over polarisations, smoothed by 0.05 eV (middle), moved up by 0.89 eV to HSE06's gap. Yellow marks the visible range. The square is the colour of daylight after 10 µm of the crystal, with no loss to reflection.

Daylight that has passed 10 µm of the crystal has the CIELAB coordinates L* 0, a* 0, b* 0, which is black. With no shift it has L* 0, a* 0, b* 0, which is black. Daylight and the eye are the CIE's standards, D65 and the observer of 1931.

These are the most prominent peaks of the mean ε₂ between bands below 12 eV, after smoothing by 0.1 eV. The shares are those of the transitions within 0.25 eV of each, by the shells on which they start and end.

| Energy (eV) | ε₂ | Largest shares |
| --- | --- | --- |
| 2.02 | 1.65 | O p → O p 72% and Pb s → O p 11% |
| 3.76 | 1.36 | O p → O p 46% and O p → Pb s 20% |
| 4.72 | 2.24 | O p → O p 37%, O p → Pb s 29% and O p → Pb p 10% |
| 5.64 | 2.26 | O p → O p 29%, O p → Pb p 23% and O p → Pb s 17% |
| 7.06 | 3.47 | O p → Pb p 31%, O p → O p 23% and O p → Pb s 11% |
| 8.44 | 3.13 | O p → O p 38% and O p → Pb p 19% |

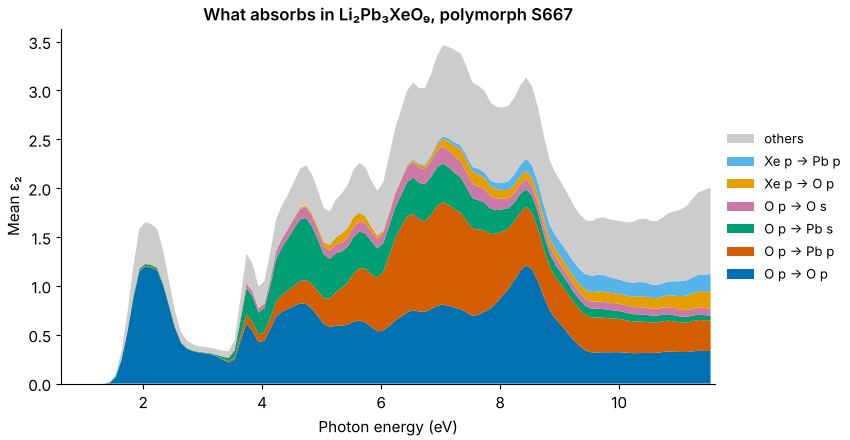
The mean ε₂, moved up by 0.89 eV to HSE06's gap, smoothed by 0.1 eV and split by the shells on which its transitions start and end. The shares are those at the coarser mesh's points, by the states' weights in the atoms' spheres.

#### Energy loss and films

A fast electron loses energy in proportion to −Im(1/ε), which peaks at a plasmon, where ε₁ passes through zero. A peak at which ε₁ stays far from zero comes from transitions between bands, and the main plasmon can lie above the range shown. Local fields, which are left out, move such peaks, and transitions above 30 eV count here only by their static part.

A free-standing film of thickness d passes the share |(1 − r²) e^(iδ) / (1 − r² e^(2iδ))|² of the light, with r = (√ε − 1)/(√ε + 1) and δ = 2π √ε d/λ. The table gives it in %, for the mean permittivity.

| Wavelength (nm) | 50 nm | 200 nm | 1000 nm |
| --- | --- | --- | --- |
| 193 | 8.3 | 0.0 | 0.0 |
| 248 | 20.9 | 0.3 | 0.0 |
| 355 | 57.9 | 44.7 | 6.8 |
| 405 | 61.0 | 53.2 | 6.0 |
| 486 | 66.1 | 39.5 | 2.3 |
| 589 | 48.8 | 16.7 | 0.0 |
| 656 | 40.6 | 13.3 | 0.0 |
| 1064 | 85.4 | 78.2 | 77.9 |
| 1550 | 92.8 | 65.8 | 65.9 |
| 2500 | 97.2 | 74.4 | 67.0 |

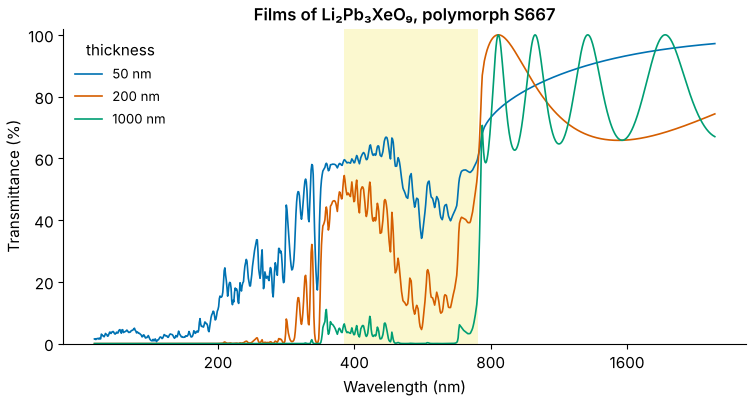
The transmittance of free-standing films of fine grains, with their interference fringes, moved up by 0.89 eV to HSE06's gap. Yellow marks the visible range.

#### Refractive index

Under the gap the principal indices are the roots of the tensor's eigenvalues, and the birefringence is the greatest less the least. The lattice's part, which lowers the index in the infrared, is left out.

| Wavelength (nm) | Least | Middle | Greatest | Mean | Birefringence |
| --- | --- | --- | --- | --- | --- |
| 1064 | 1.907 | 1.991 | 2.077 | 1.992 | 0.170 |
| 1550 | 1.875 | 1.960 | 2.021 | 1.952 | 0.146 |
| 2500 | 1.862 | 1.946 | 1.998 | 1.935 | 0.136 |
| 5000 | 1.856 | 1.940 | 1.988 | 1.928 | 0.132 |

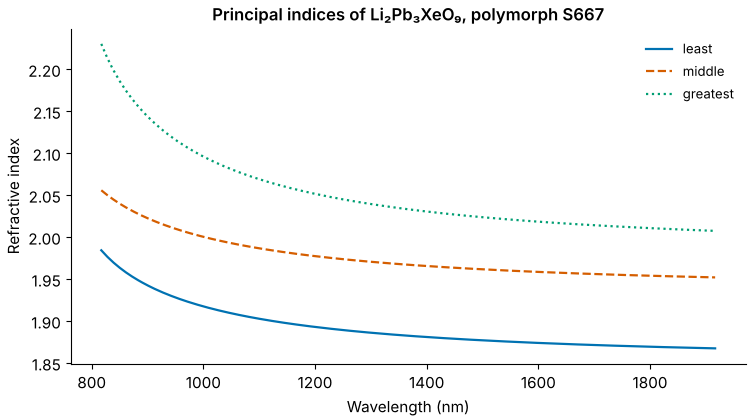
The three principal refractive indices where the crystal doesn't absorb by direct transitions, moved up by 0.89 eV to HSE06's gap. The lattice's part is left out.

Up to 1.21 eV the mean permittivity fits Sellmeier's form n² = 3.0318 + 0.6804 λ²/(λ² − 0.31309), with λ in µm, and misses by 2.7e-04 as a root mean square. From it come the group index, n − λ dn/dλ, and the dispersion of the group velocity, λ³/(2πc²) d²n/dλ². The lattice's part, which turns the dispersion negative in the infrared, is left out.

| Wavelength (nm) | Index | Group index | Dispersion (fs²/mm) |
| --- | --- | --- | --- |
| 1064 | 1.993 | 2.173 | 1509 |
| 1550 | 1.953 | 2.013 | 588 |
| 2500 | 1.936 | 1.956 | 276 |

#### As a solar absorber

A film of thickness d with a mirror behind it absorbs the share 1 − exp(−2αd) of each energy in the standard spectrum AM1.5G (ASTM G173, 1000 W/m²), which gives its short-circuit current J. Its dark current is taken as the emission of a perfect absorber with its gap of 1.5851 eV, without spin–orbit coupling, at 300 K: J₀ = 2πq (kT)³ (x² + 2x + 2) exp(−x)/(h³c²) = 2.50e-21 mA/cm², with q the electron's charge and x the gap over kT. So a weak edge lowers the current, and isn't allowed to raise the open-circuit voltage, V = kT ln(J/J₀ + 1)/q. The efficiency is the greatest power on the diode's curve, J × V × the fill factor, over the sunlight's. All the sunlight above the gap would give 26.0 mA/cm² and 30.8%, which is Shockley and Queisser's limit. Defects, reflection and transport are left out.

| Thickness (nm) | J (mA/cm²) | Share of the light above the gap (%) | V (V) | Fill factor | Efficiency (%) |
| --- | --- | --- | --- | --- | --- |
| 50 | 10.25 | 39 | 1.287 | 0.903 | 11.9 |
| 100 | 15.49 | 60 | 1.297 | 0.904 | 18.2 |
| 200 | 20.22 | 78 | 1.304 | 0.904 | 23.8 |
| 500 | 23.72 | 91 | 1.308 | 0.904 | 28.1 |
| 1000 | 24.51 | 94 | 1.309 | 0.904 | 29.0 |
| 2000 | 24.69 | 95 | 1.309 | 0.904 | 29.2 |
| 5000 | 24.77 | 95 | 1.309 | 0.904 | 29.3 |

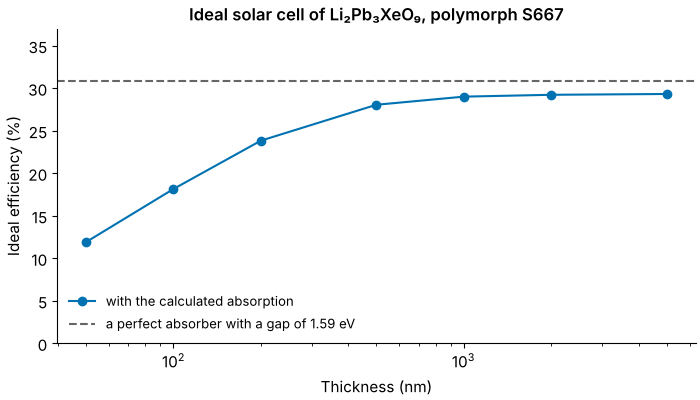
An ideal solar cell's efficiency against the film's thickness, with two passes of the light and a perfect absorber's dark current.

#### Error bars

Each value was found again from the coarser mesh's spectrum, and with the gap raised by its own error bar. Its error bar is the root of the sum of the two changes' squares. That covers the sampling of the Brillouin zone alone, and not along a₃, where both meshes have the same count. The last column has each value with r²SCAN+rVV10's own gap, and so shows how much it hangs on the functional. Neither covers excitons, local fields or the lattice's motion.

|  | Finer mesh | Coarser mesh | Gap raised by its error bar | ± | With no shift |
| --- | --- | --- | --- | --- | --- |
| Mean electronic permittivity after the shift | 3.712 | 3.720 | 3.711 | 0.008 | 4.327 |
| Least principal permittivity | 3.438 | 3.454 | 3.437 | 0.016 | 3.940 |
| Greatest principal permittivity | 3.941 | 3.943 | 3.940 | 0.002 | 4.727 |
| Mean index at 1064 nm | 1.9919 | 1.9942 | 1.9916 | 0.0023 | – |
| Birefringence at 1064 nm without local fields | 0.1701 | 0.1635 | 0.1699 | 0.0066 | – |
| Energy at which absorption first reaches 1 per µm (eV) | 1.643 | 1.664 | 1.645 | 0.020 | 0.793 |
| Absorption 0.5 eV above the least direct gap (1/µm) | 6.48 | 5.61 | 6.54 | 0.87 | 3.76 |
| Absorption 1 eV above the least direct gap (1/µm) | 3.35 | 3.87 | 3.32 | 0.52 | 2.07 |
| Ideal solar efficiency of a 500 nm film (%) | 28.05 | 27.49 | 28.05 | 0.56 | 20.15 |
| Ideal solar efficiency of a 2 µm film (%) | 29.22 | 28.60 | 29.24 | 0.62 | 22.40 |
| Solar limit of a perfect absorber with the same gap (%) | 30.81 | 30.81 | 30.79 | 0.02 | 23.66 |
| Reflectance at 589 nm (%) | 11.59 | 11.19 | 11.57 | 0.40 | 10.42 |

The error bar of HSE06's gaps is the 0.0011 eV between its two meshes, and covers the mesh alone.

#### Limits

The shift rests on HSE06. Another hybrid can give another gap, which the error bars don't cover.

Local fields differ between the axes, so they can change the birefringence by far more than its error bar here. A self-consistent response to a field includes them, and this spectrum doesn't.

Transitions within an open shell (d–d or f–f), which are weak but can set a crystal's colour, aren't described by independent electrons. Nor are the multiplets and the pull of a hole left in such a shell, so an edge that starts on one is rough.



Further known sources of error: the limited number of empty bands; the electrons' incomplete convergence.

## Carrier masses of Li2Pb3XeO9 (S667)

The bands are VASP's, in r²SCAN, with a Hubbard U where the polymorph has one.

The values are those of state S667, which stands for the polymorph.

### The bands

The cell, in Å, is the one relaxed in r²SCAN+rVV10, with 30 atoms. Tensors below are in its Cartesian frame, directions in square brackets are the nearest short multiples of its vectors, within 8°, and k-points are fractions of its reciprocal vectors.

```
    5.4863    -0.0063     0.1684
    2.3837     7.7200    -0.1416
    2.6859    -0.3721    13.6359
```

The density was found in r²SCAN without spin–orbit coupling, in VASP, with plane waves to 500 eV on a 5×4×2 mesh. rVV10, which serves the forces, is left out. No Hubbard term is added. The moments were started opposed, as in the lowest of the calculated orders that fit this cell, and the cell ended with 0.0 μB. That state is kept at every temperature.

VASP printed these iterations, with the energy, its change and the residuals:

```
       N       E                     dE             d eps       ncg     rms          rms(c)
DAV:   1     0.419305647385E+04    0.41931E+04   -0.10448E+05 16432   0.211E+03
DAV:   2     0.758893686128E+03   -0.34342E+04   -0.32167E+04 14792   0.865E+02
DAV:   3    -0.365159157992E+03   -0.11241E+04   -0.10554E+04 17520   0.522E+02
DAV:   4    -0.619026747238E+03   -0.25387E+03   -0.24655E+03 22920   0.289E+02
DAV:   5    -0.635064414720E+03   -0.16038E+02   -0.15391E+02 22944   0.781E+01
DAV:   6    -0.636077746037E+03   -0.10133E+01   -0.98674E+00 23080   0.183E+01    0.363E+01
DAV:   7    -0.544228638020E+03    0.91849E+02   -0.93136E+01 21032   0.629E+01    0.234E+01
DAV:   8    -0.539497632220E+03    0.47310E+01   -0.30193E+01 23608   0.262E+01    0.172E+01
DAV:   9    -0.538581666802E+03    0.91597E+00   -0.50673E+00 23368   0.132E+01    0.128E+01
DAV:  10    -0.537671888540E+03    0.90978E+00   -0.23559E+00 23408   0.983E+00    0.773E+00
DAV:  11    -0.537084387836E+03    0.58750E+00   -0.13710E+00 21456   0.800E+00    0.185E+00
DAV:  12    -0.537002616881E+03    0.81771E-01   -0.43793E-01 21912   0.413E+00    0.128E+00
DAV:  13    -0.536930198576E+03    0.72418E-01   -0.84935E-02 22192   0.205E+00    0.736E-01
DAV:  14    -0.536838451294E+03    0.91747E-01   -0.10068E-01 22896   0.266E+00    0.540E-01
DAV:  15    -0.536812382667E+03    0.26069E-01   -0.87001E-02 21776   0.200E+00    0.359E-01
DAV:  16    -0.536810569918E+03    0.18127E-02   -0.28347E-02 21848   0.104E+00    0.229E-01
DAV:  17    -0.536811580268E+03   -0.10104E-02   -0.60993E-03 21400   0.491E-01    0.128E-01
DAV:  18    -0.536812105327E+03   -0.52506E-03   -0.89187E-04 17864   0.238E-01    0.843E-02
DAV:  19    -0.536812449467E+03   -0.34414E-03   -0.72577E-04 16736   0.160E-01    0.436E-02
DAV:  20    -0.536812607416E+03   -0.15795E-03   -0.14984E-04 10696   0.115E-01    0.264E-02
DAV:  21    -0.536812651259E+03   -0.43844E-04   -0.10005E-04  9624   0.105E-01    0.152E-02
DAV:  22    -0.536812665541E+03   -0.14281E-04   -0.59477E-05  9368   0.612E-02    0.849E-03
DAV:  23    -0.536812679342E+03   -0.13801E-04   -0.47075E-05  8512   0.576E-02    0.567E-03
DAV:  24    -0.536812687915E+03   -0.85728E-05   -0.26260E-05  8336   0.506E-02    0.404E-03
DAV:  25    -0.536812693803E+03   -0.58880E-05   -0.19657E-05  8088   0.369E-02
   1 F= -.53681269E+03 E0= -.53681269E+03  d E =-.122042E-15  mag=    -0.0000
```

Transport needs the bands' slopes within a few kT of each edge, which a uniform mesh smooths over where a valley is narrow. So the levels were found on an 8×6×4 mesh. No band bends sharply enough near an edge to need a finer spacing there. The mesh has 100 distinct k-points. 20 valence and 8 conduction levels come within 1.2 eV of the edges, and BoltzTraP2 fitted each by a Fourier series that reaches 100 Å in real space. The density, the levels and the fit took 6008 s on 16 CPUs (AMD EPYC).

These are the levels in eV that VASP returned at those k-points, beginning with the nearest to either edge. V1 is the highest valence level and C1 the lowest conduction level.

| k | V3 | V2 | V1 | C1 | C2 | C3 |
| --- | --- | --- | --- | --- | --- | --- |
| (0.5, 0.5, 0.5) | −0.0976 | 0.3853 | 0.4166 | 1.1005 | 1.1765 | 1.2426 |
| (0.5, 0, 0) | 0.1933 | 0.2647 | 0.3049 | 1.0947 | 1.1707 | 1.2337 |
| (0.5, 0, 0.25) | 0.1904 | 0.2668 | 0.3072 | 1.0947 | 1.1698 | 1.2345 |
| (0.5, 0, 0.5) | 0.1878 | 0.2691 | 0.3096 | 1.0947 | 1.1691 | 1.2354 |
| (0.5, 0.5, 0.25) | −0.0975 | 0.3863 | 0.4150 | 1.0989 | 1.1770 | 1.2422 |
| (0.5, 0.167, 0) | 0.1139 | 0.3170 | 0.3469 | 1.0969 | 1.1715 | 1.2370 |
| (0.5, 0.167, 0.25) | 0.1103 | 0.3171 | 0.3503 | 1.0970 | 1.1706 | 1.2377 |
| (0.5, 0.5, 0) | −0.0974 | 0.3873 | 0.4134 | 1.0971 | 1.1773 | 1.2415 |
| (0.5, 0.333, 0) | −0.0171 | 0.3680 | 0.3950 | 1.0978 | 1.1749 | 1.2410 |
| (0.5, 0.167, −0.25) | 0.1145 | 0.3173 | 0.3467 | 1.0981 | 1.1712 | 1.2380 |
| (0.5, 0.167, 0.5) | 0.1109 | 0.3175 | 0.3502 | 1.0983 | 1.1703 | 1.2386 |
| (0.5, 0.333, 0.25) | −0.0195 | 0.3670 | 0.3978 | 1.0992 | 1.1743 | 1.2414 |
| (0.5, 0.333, −0.25) | −0.0158 | 0.3674 | 0.3952 | 1.0996 | 1.1748 | 1.2418 |
| (0.5, 0.333, 0.5) | −0.0181 | 0.3665 | 0.3980 | 1.1009 | 1.1741 | 1.2423 |
| (0.375, 0, 0) | 0.1466 | 0.2564 | 0.2856 | 1.1026 | 1.1542 | 1.2449 |
| (0.375, 0, 0.25) | 0.1440 | 0.2587 | 0.2888 | 1.1027 | 1.1545 | 1.2453 |
| (0.375, 0.167, 0) | 0.0227 | 0.3074 | 0.3312 | 1.1033 | 1.1505 | 1.2500 |
| (0.375, 0.333, 0) | −0.0872 | 0.3546 | 0.3751 | 1.1036 | 1.1571 | 1.2503 |
| (0.375, 0, −0.25) | 0.1455 | 0.2571 | 0.2860 | 1.1038 | 1.1542 | 1.2448 |
| (0.375, 0, 0.5) | 0.1415 | 0.2593 | 0.2891 | 1.1040 | 1.1545 | 1.2452 |
| (0.375, 0.333, −0.25) | −0.0895 | 0.3530 | 0.3724 | 1.1040 | 1.1571 | 1.2504 |
| (0.375, 0.167, −0.25) | 0.0250 | 0.3068 | 0.3287 | 1.1042 | 1.1506 | 1.2501 |
| (0.375, 0.167, 0.25) | 0.0186 | 0.3088 | 0.3345 | 1.1047 | 1.1513 | 1.2503 |
| (0.375, 0.5, 0) | −0.0554 | 0.3695 | 0.3873 | 1.1053 | 1.1675 | 1.2461 |
| (0.375, 0.333, 0.25) | −0.0882 | 0.3551 | 0.3777 | 1.1054 | 1.1574 | 1.2509 |
| (0.375, 0.167, 0.5) | 0.0209 | 0.3083 | 0.3320 | 1.1055 | 1.1513 | 1.2505 |
| (0.375, 0.333, 0.5) | −0.0907 | 0.3537 | 0.3751 | 1.1057 | 1.1574 | 1.2510 |
| (0.375, 0.5, −0.25) | −0.0578 | 0.3668 | 0.3862 | 1.1058 | 1.1674 | 1.2459 |
| (0.375, −0.167, 0.25) | 0.1425 | 0.2934 | 0.3160 | 1.1058 | 1.1657 | 1.2410 |
| (0.375, −0.167, 0) | 0.1423 | 0.2927 | 0.3148 | 1.1059 | 1.1662 | 1.2401 |
| (0.375, −0.167, 0.5) | 0.1395 | 0.2911 | 0.3191 | 1.1064 | 1.1655 | 1.2403 |
| (0.375, −0.167, −0.25) | 0.1398 | 0.2903 | 0.3178 | 1.1065 | 1.1660 | 1.2394 |
| (0.375, 0.5, 0.25) | −0.0534 | 0.3692 | 0.3890 | 1.1068 | 1.1672 | 1.2470 |
| (0.375, 0.5, 0.5) | −0.0556 | 0.3666 | 0.3879 | 1.1074 | 1.1670 | 1.2468 |
| (0.375, −0.333, 0) | 0.0492 | 0.3475 | 0.3651 | 1.1082 | 1.1729 | 1.2410 |
| (0.375, −0.333, −0.25) | 0.0474 | 0.3443 | 0.3664 | 1.1087 | 1.1726 | 1.2403 |
| (0.375, −0.333, 0.25) | 0.0507 | 0.3474 | 0.3664 | 1.1092 | 1.1720 | 1.2421 |
| (0.375, −0.333, 0.5) | 0.0489 | 0.3442 | 0.3676 | 1.1097 | 1.1717 | 1.2413 |
| (0.25, 0.333, −0.25) | −0.0552 | 0.3027 | 0.3034 | 1.1305 | 1.1470 | 1.2343 |
| (0.25, 0.333, 0.5) | −0.0532 | 0.3029 | 0.3051 | 1.1307 | 1.1472 | 1.2342 |
| (0.25, 0.333, 0) | −0.0519 | 0.3063 | 0.3069 | 1.1312 | 1.1473 | 1.2347 |
| (0.25, 0.333, 0.25) | −0.0500 | 0.3072 | 0.3081 | 1.1315 | 1.1475 | 1.2347 |
| (0.25, 0.167, −0.25) | −0.0465 | 0.2678 | 0.2718 | 1.1317 | 1.1403 | 1.2348 |
| (0.25, 0.167, 0.5) | −0.0455 | 0.2704 | 0.2732 | 1.1324 | 1.1409 | 1.2344 |
| (0.25, 0.167, 0) | −0.0447 | 0.2691 | 0.2763 | 1.1328 | 1.1407 | 1.2351 |
| (0.25, 0.5, 0) | 0.0011 | 0.3110 | 0.3139 | 1.1330 | 1.1568 | 1.2298 |
| (0.25, 0.5, −0.25) | −0.0016 | 0.3086 | 0.3104 | 1.1332 | 1.1567 | 1.2297 |
| (0.25, 0, −0.25) | 0.0441 | 0.2223 | 0.2295 | 1.1333 | 1.1410 | 1.2307 |
| (0.25, 0.5, 0.25) | 0.0038 | 0.3113 | 0.3137 | 1.1333 | 1.1564 | 1.2297 |
| (0.25, 0.5, 0.5) | 0.0012 | 0.3090 | 0.3102 | 1.1334 | 1.1563 | 1.2297 |
| (0.25, 0, 0) | 0.0442 | 0.2223 | 0.2316 | 1.1335 | 1.1415 | 1.2309 |
| (0.25, 0.167, 0.25) | −0.0438 | 0.2717 | 0.2776 | 1.1335 | 1.1414 | 1.2347 |
| (0.25, 0, 0.25) | 0.0393 | 0.2241 | 0.2344 | 1.1344 | 1.1423 | 1.2299 |
| (0.25, 0, 0.5) | 0.0411 | 0.2243 | 0.2326 | 1.1344 | 1.1418 | 1.2297 |
| (0.25, −0.167, 0) | 0.1100 | 0.2346 | 0.2406 | 1.1346 | 1.1508 | 1.2245 |
| (0.25, −0.167, 0.25) | 0.1075 | 0.2331 | 0.2434 | 1.1348 | 1.1509 | 1.2234 |
| (0.25, −0.167, −0.25) | 0.1009 | 0.2327 | 0.2424 | 1.1358 | 1.1504 | 1.2243 |
| (0.25, −0.167, 0.5) | 0.0981 | 0.2314 | 0.2452 | 1.1360 | 1.1506 | 1.2232 |
| (0.25, −0.333, 0) | 0.0750 | 0.2893 | 0.2905 | 1.1365 | 1.1598 | 1.2233 |
| (0.25, −0.333, 0.25) | 0.0774 | 0.2888 | 0.2907 | 1.1365 | 1.1593 | 1.2228 |
| (0.25, −0.333, 0.5) | 0.0715 | 0.2848 | 0.2907 | 1.1373 | 1.1592 | 1.2229 |
| (0.25, −0.333, −0.25) | 0.0689 | 0.2867 | 0.2893 | 1.1375 | 1.1598 | 1.2235 |
| (0.125, 0, −0.25) | 0.0365 | 0.1601 | 0.1680 | 1.1463 | 1.1748 | 1.1919 |
| (0.125, 0, 0) | 0.0366 | 0.1640 | 0.1686 | 1.1465 | 1.1764 | 1.1927 |
| (0.125, 0, 0.5) | 0.0349 | 0.1616 | 0.1702 | 1.1465 | 1.1740 | 1.1919 |
| (0.125, 0, 0.25) | 0.0351 | 0.1655 | 0.1708 | 1.1467 | 1.1756 | 1.1927 |
| (0.125, 0.167, −0.25) | 0.0155 | 0.1896 | 0.2018 | 1.1467 | 1.1744 | 1.1922 |
| (0.125, 0.167, 0.5) | 0.0156 | 0.1893 | 0.2046 | 1.1468 | 1.1739 | 1.1914 |
| (0.125, 0.167, 0) | 0.0163 | 0.1949 | 0.2057 | 1.1470 | 1.1758 | 1.1931 |
| (0.125, 0.167, 0.25) | 0.0164 | 0.1947 | 0.2085 | 1.1471 | 1.1753 | 1.1923 |
| (0, 0.5, 0.5) | 0.0754 | 0.1504 | 0.1653 | 1.1496 | 1.1612 | 1.2287 |
| (0, 0.5, 0.25) | 0.0843 | 0.1517 | 0.1639 | 1.1499 | 1.1614 | 1.2289 |
| (0, 0.5, 0) | 0.0925 | 0.1533 | 0.1627 | 1.1501 | 1.1616 | 1.2292 |
| (0.125, −0.167, 0) | 0.0661 | 0.1536 | 0.1594 | 1.1507 | 1.1674 | 1.1977 |
| (0.125, −0.167, −0.25) | 0.0612 | 0.1523 | 0.1605 | 1.1507 | 1.1669 | 1.1973 |
| (0.125, −0.167, 0.5) | 0.0514 | 0.1544 | 0.1603 | 1.1508 | 1.1656 | 1.1980 |
| (0.125, −0.167, 0.25) | 0.0557 | 0.1558 | 0.1592 | 1.1509 | 1.1662 | 1.1985 |
| (0.125, 0.333, 0.5) | 0.0084 | 0.1993 | 0.2200 | 1.1513 | 1.1672 | 1.1955 |
| (0.125, 0.333, −0.25) | 0.0046 | 0.2008 | 0.2189 | 1.1513 | 1.1676 | 1.1960 |
| (0.125, 0.333, 0.25) | 0.0094 | 0.2036 | 0.2247 | 1.1516 | 1.1676 | 1.1958 |
| (0.125, 0.333, 0) | 0.0073 | 0.2052 | 0.2236 | 1.1517 | 1.1681 | 1.1963 |
| (0, 0.333, 0.5) | 0.0628 | 0.1303 | 0.1464 | 1.1521 | 1.1583 | 1.2286 |
| (0, 0.333, −0.25) | 0.0660 | 0.1328 | 0.1456 | 1.1524 | 1.1583 | 1.2295 |
| (0, 0.333, 0.25) | 0.0717 | 0.1317 | 0.1476 | 1.1526 | 1.1586 | 1.2289 |
| (0, 0.333, 0) | 0.0744 | 0.1344 | 0.1471 | 1.1528 | 1.1586 | 1.2298 |
| (0, 0, 0.25) | 0.0854 | 0.1095 | 0.1223 | 1.1529 | 1.1608 | 1.2241 |
| (0, 0, 0.5) | 0.0860 | 0.1065 | 0.1212 | 1.1529 | 1.1602 | 1.2222 |
| (0, 0, 0) | 0.0865 | 0.1119 | 0.1230 | 1.1530 | 1.1613 | 1.2261 |
| (0, 0.167, 0) | 0.0566 | 0.1201 | 0.1351 | 1.1544 | 1.1583 | 1.2281 |
| (0, 0.167, 0.25) | 0.0591 | 0.1173 | 0.1351 | 1.1544 | 1.1579 | 1.2263 |
| (0, 0.167, 0.5) | 0.0580 | 0.1134 | 0.1315 | 1.1544 | 1.1574 | 1.2251 |
| (0, 0.167, −0.25) | 0.0549 | 0.1162 | 0.1316 | 1.1544 | 1.1577 | 1.2269 |
| (0.125, −0.333, 0.25) | 0.0758 | 0.1938 | 0.2001 | 1.1571 | 1.1607 | 1.1995 |
| (0.125, −0.333, 0.5) | 0.0675 | 0.1924 | 0.1996 | 1.1571 | 1.1608 | 1.2000 |
| (0.125, 0.5, 0.5) | 0.0451 | 0.2066 | 0.2225 | 1.1573 | 1.1622 | 1.1979 |
| (0.125, 0.5, 0.25) | 0.0511 | 0.2094 | 0.2252 | 1.1574 | 1.1620 | 1.1975 |
| (0.125, −0.333, 0) | 0.0801 | 0.1930 | 0.2022 | 1.1574 | 1.1619 | 1.1987 |
| (0.125, −0.333, −0.25) | 0.0721 | 0.1916 | 0.2016 | 1.1574 | 1.1620 | 1.1993 |
| (0.125, 0.5, −0.25) | 0.0453 | 0.2076 | 0.2230 | 1.1576 | 1.1627 | 1.1979 |
| (0.125, 0.5, 0) | 0.0515 | 0.2104 | 0.2258 | 1.1577 | 1.1627 | 1.1974 |

BoltzTraP2 returned 0.4165 eV for the valence band's top and 1.0946 eV for the conduction band's bottom. Their difference is a gap of 0.678 eV, against 0.586 eV in the run that relaxed the cell, which had rVV10 and other settings. The gap is left as it is, with no hybrid's correction.

A series can swing between its points, so 40 further k-points beside the edges were calculated and kept out of the fit:

| k | V1 calculated | V1 fitted | C1 calculated | C1 fitted |
| --- | --- | --- | --- | --- |
| (−0.496, −0.012, −0.011) | 0.3053 | 0.3052 | 1.0947 | 1.0947 |
| (0.48, −0.009, 0.028) | 0.3044 | 0.3046 | 1.0948 | 1.0949 |
| (0.488, 0.032, −0.071) | 0.3075 | 0.3071 | 1.0949 | 1.0950 |
| (0.449, 0.059, 0.057) | 0.3128 | 0.3112 | 1.0959 | 1.0963 |
| (−0.496, −0.012, 0.239) | 0.3071 | 0.3071 | 1.0948 | 1.0948 |
| (0.48, −0.009, 0.278) | 0.3071 | 0.3074 | 1.0948 | 1.0948 |
| (0.488, 0.032, 0.179) | 0.3097 | 0.3090 | 1.0946 | 1.0947 |
| (0.449, 0.059, 0.307) | 0.3159 | 0.3145 | 1.0962 | 1.0965 |
| (−0.496, −0.012, 0.489) | 0.3099 | 0.3099 | 1.0947 | 1.0947 |
| (0.48, −0.009, −0.472) | 0.3089 | 0.3092 | 1.0950 | 1.0950 |
| (0.488, 0.032, 0.429) | 0.3122 | 0.3117 | 1.0949 | 1.0949 |
| (0.449, 0.059, −0.443) | 0.3149 | 0.3138 | 1.0971 | 1.0975 |
| (−0.496, 0.155, −0.011) | 0.3426 | 0.3422 | 1.0968 | 1.0968 |
| (0.48, 0.158, 0.028) | 0.3449 | 0.3447 | 1.0966 | 1.0968 |
| (0.488, 0.199, −0.071) | 0.3572 | 0.3579 | 1.0975 | 1.0977 |
| (0.449, 0.226, 0.057) | 0.3656 | 0.3667 | 1.0979 | 1.0986 |
| (−0.496, 0.155, 0.239) | 0.3460 | 0.3456 | 1.0968 | 1.0967 |
| (0.48, 0.158, 0.278) | 0.3482 | 0.3481 | 1.0971 | 1.0972 |
| (0.488, 0.199, 0.179) | 0.3604 | 0.3612 | 1.0974 | 1.0975 |
| (0.449, 0.226, 0.307) | 0.3685 | 0.3695 | 1.0995 | 1.1001 |
| (−0.496, 0.322, 0.239) | 0.3950 | 0.3951 | 1.0992 | 1.0991 |
| (0.48, 0.325, 0.278) | 0.3965 | 0.3967 | 1.0994 | 1.0996 |
| (0.488, 0.365, 0.179) | 0.4034 | 0.4032 | 1.0985 | 1.0986 |
| (0.449, 0.392, 0.307) | 0.4059 | 0.4058 | 1.1005 | 1.1009 |
| (−0.496, 0.322, 0.489) | 0.3954 | 0.3954 | 1.1010 | 1.1009 |
| (0.48, 0.325, −0.472) | 0.3959 | 0.3959 | 1.1008 | 1.1009 |
| (0.488, 0.365, 0.429) | 0.4048 | 0.4046 | 1.1007 | 1.1007 |
| (0.449, 0.392, −0.443) | 0.4044 | 0.4044 | 1.1010 | 1.1014 |
| (−0.496, 0.488, −0.011) | 0.4134 | 0.4133 | 1.0972 | 1.0971 |
| (0.48, 0.491, 0.028) | 0.4130 | 0.4129 | 1.0974 | 1.0974 |
| (0.488, −0.468, −0.071) | 0.4127 | 0.4125 | 1.0975 | 1.0974 |
| (0.449, −0.441, 0.057) | 0.4062 | 0.4061 | 1.0993 | 1.0994 |
| (−0.496, 0.488, 0.239) | 0.4149 | 0.4148 | 1.0988 | 1.0988 |
| (0.48, 0.491, 0.278) | 0.4150 | 0.4150 | 1.0995 | 1.0995 |
| (0.488, −0.468, 0.179) | 0.4133 | 0.4132 | 1.0984 | 1.0984 |
| (0.449, −0.441, 0.307) | 0.4081 | 0.4079 | 1.1014 | 1.1015 |
| (−0.496, 0.488, 0.489) | 0.4164 | 0.4165 | 1.1006 | 1.1005 |
| (0.48, 0.491, −0.472) | 0.4157 | 0.4158 | 1.1006 | 1.1006 |
| (0.488, −0.468, 0.429) | 0.4153 | 0.4153 | 1.1006 | 1.1006 |
| (0.449, −0.441, −0.443) | 0.4086 | 0.4084 | 1.1020 | 1.1020 |

Over all the bands, weighted by how near each level is to its edge, the root mean square miss is 0.6 meV. The series doesn't overshoot the calculated edges.

### Valleys and band edges

A valley is a minimum of a band's distance from the gap. Minima with a barrier of under 15 meV between them count as one valley, which is placed at a point of symmetry if it holds one, and its depth is that of its lowest point. These lie within 0.3 eV of their edge. Copies are those that symmetry makes, less any that are joined in that way, and more copies or bands hold more carriers at the same energy. Each band here holds one electron to a cell, since the two spins are counted apart.

| Carriers | k | Depth (eV) | Copies | Bands |
| --- | --- | --- | --- | --- |
| holes | (0.5, 0.5, 0.5) | 0.000 | 1 | 1 |
| holes | (0.5, 0.5, 0) | 0.029 | 1 | 1 |
| holes | (0.5, 0, 0) | 0.223 | 1 | 2 |
| electrons | (0.5, 0, 0.5) | 0.000 | 1 | 1 |
| electrons | (−0.139, −0.083, 0.472) | 0.096 | 2 | 1 |
| electrons | (0.5, 0, 0) | 0.139 | 1 | 1 |
| electrons | (0, 0.5, 0.5) | 0.211 | 1 | 1 |
| electrons | (0, 0.5, 0.5) | 0.227 | 1 | 1 |
| electrons | (0.5, 0, 0) | 0.234 | 1 | 1 |
| electrons | (0, 0.5, 0) | 0.243 | 1 | 1 |

The highest valence band is 0.31 eV wide among the calculated points, and the lowest conduction band 0.08 eV.

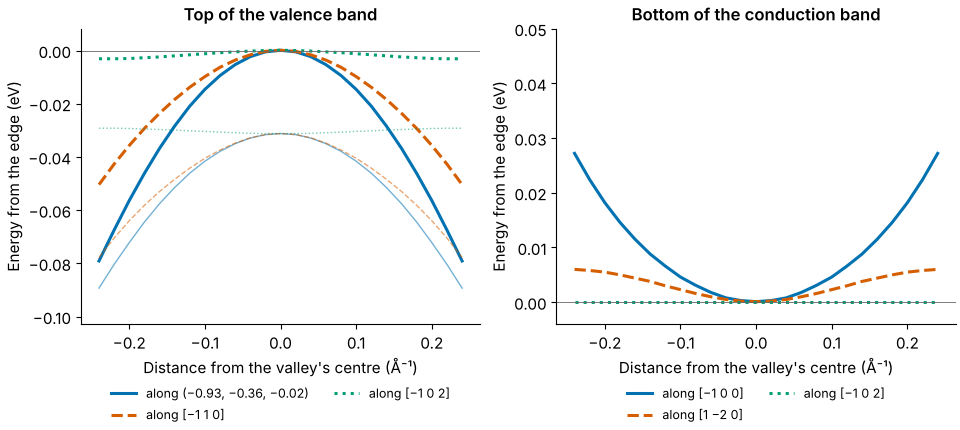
The interpolated bands of Li2Pb3XeO9 (S667) near each edge, in r²SCAN, along the three principal axes of that side's conductivity. Thick lines are the band at the edge, and thin ones any of the next three that come into view. The two panels have their own scales.

The band at the holes' edge, in eV from that edge, through k = (0.5, 0.5, 0.5):

| Distance (Å⁻¹) | Along (−0.93, −0.36, −0.02) | Along [−1 1 0] | Along [−1 0 2] |
| --- | --- | --- | --- |
| −0.24 | −0.0791 | −0.0504 | −0.0031 |
| −0.22 | −0.0675 | −0.0427 | −0.0031 |
| −0.20 | −0.0564 | −0.0357 | −0.0030 |
| −0.18 | −0.0462 | −0.0293 | −0.0027 |
| −0.16 | −0.0368 | −0.0236 | −0.0024 |
| −0.14 | −0.0284 | −0.0184 | −0.0020 |
| −0.12 | −0.0209 | −0.0138 | −0.0016 |
| −0.10 | −0.0146 | −0.0098 | −0.0012 |
| −0.08 | −0.0094 | −0.0063 | −0.0008 |
| −0.06 | −0.0053 | −0.0036 | −0.0005 |
| −0.04 | −0.0023 | −0.0016 | −0.0002 |
| −0.02 | −0.0005 | −0.0003 | 0.0000 |
| 0.00 | 0.0001 | 0.0001 | 0.0001 |
| 0.02 | −0.0005 | −0.0003 | 0.0000 |
| 0.04 | −0.0023 | −0.0016 | −0.0002 |
| 0.06 | −0.0053 | −0.0036 | −0.0005 |
| 0.08 | −0.0094 | −0.0063 | −0.0008 |
| 0.10 | −0.0146 | −0.0098 | −0.0012 |
| 0.12 | −0.0209 | −0.0138 | −0.0016 |
| 0.14 | −0.0284 | −0.0184 | −0.0020 |
| 0.16 | −0.0368 | −0.0236 | −0.0024 |
| 0.18 | −0.0462 | −0.0293 | −0.0027 |
| 0.20 | −0.0564 | −0.0357 | −0.0030 |
| 0.22 | −0.0675 | −0.0427 | −0.0031 |
| 0.24 | −0.0791 | −0.0504 | −0.0031 |

Its rise is its mean move away from the gap at ±0.04 Å⁻¹, and a parabola has m/mₑ = 3.81 eV Å² × k² over that rise. These masses are the fitted series' at this one point, and the next section's average over all the warm carriers. A rise that is smaller than the fit's miss of 0.6 meV gives only a rough one.

| Along | Rise (meV) | Mass (mₑ) |
| --- | --- | --- |
| (−0.93, −0.36, −0.02) | 2.40 | 2.5 |
| [−1 1 0] | 1.70 | 3.6 |
| [−1 0 2] | 0.30 | 20 |

The band at the electrons' edge, in eV from that edge, through k = (0.5, 0, 0.5):

| Distance (Å⁻¹) | Along [−1 0 0] | Along [1 −2 0] | Along [−1 0 2] |
| --- | --- | --- | --- |
| −0.24 | 0.0272 | 0.0060 | 0.0001 |
| −0.22 | 0.0224 | 0.0058 | 0.0001 |
| −0.20 | 0.0182 | 0.0055 | 0.0001 |
| −0.18 | 0.0146 | 0.0050 | 0.0001 |
| −0.16 | 0.0115 | 0.0044 | 0.0001 |
| −0.14 | 0.0088 | 0.0038 | 0.0001 |
| −0.12 | 0.0066 | 0.0030 | 0.0001 |
| −0.10 | 0.0046 | 0.0023 | 0.0001 |
| −0.08 | 0.0031 | 0.0016 | 0.0001 |
| −0.06 | 0.0018 | 0.0010 | 0.0001 |
| −0.04 | 0.0008 | 0.0005 | 0.0001 |
| −0.02 | 0.0003 | 0.0002 | 0.0001 |
| 0.00 | 0.0001 | 0.0001 | 0.0001 |
| 0.02 | 0.0003 | 0.0002 | 0.0001 |
| 0.04 | 0.0008 | 0.0005 | 0.0001 |
| 0.06 | 0.0018 | 0.0010 | 0.0001 |
| 0.08 | 0.0031 | 0.0016 | 0.0001 |
| 0.10 | 0.0046 | 0.0023 | 0.0001 |
| 0.12 | 0.0066 | 0.0030 | 0.0001 |
| 0.14 | 0.0088 | 0.0038 | 0.0001 |
| 0.16 | 0.0115 | 0.0044 | 0.0001 |
| 0.18 | 0.0146 | 0.0050 | 0.0001 |
| 0.20 | 0.0182 | 0.0055 | 0.0001 |
| 0.22 | 0.0224 | 0.0058 | 0.0001 |
| 0.24 | 0.0272 | 0.0060 | 0.0001 |

Its rises and masses are found in the same way. A rise that is smaller than the fit's miss gives only a rough mass.

| Along | Rise (meV) | Mass (mₑ) |
| --- | --- | --- |
| [−1 0 0] | 0.70 | 8.7 |
| [1 −2 0] | 0.40 | 15 |
| [−1 0 2] | 0.00 | flat |

### Effective masses

The mass that counts for conduction averages over every valley and band that the carriers occupy. With one time τ between collisions, σ = ne²τ/m, so the calculated σ/τ and n give the tensor 1/m without any knowledge of τ.

For holes at 300 K, BoltzTraP2 returned these densities and conductivities, with σ/τ in 10¹⁶ S/(m s):

| Fermi level into the band (eV) | Holes per cm³ | xx | xy | xz | yy | yz | zz |
| --- | --- | --- | --- | --- | --- | --- | --- |
| −0.250 | 1.15×10¹⁶ | 0.0098 | 0.0013 | 0.0003 | 0.0071 | −0.0002 | 0.0001 |
| −0.230 | 2.49×10¹⁶ | 0.0213 | 0.0028 | 0.0006 | 0.0153 | −0.0004 | 0.0001 |
| −0.210 | 5.39×10¹⁶ | 0.0462 | 0.0060 | 0.0012 | 0.0333 | −0.0008 | 0.0003 |
| −0.190 | 1.17×10¹⁷ | 0.1001 | 0.0130 | 0.0026 | 0.0721 | −0.0017 | 0.0006 |
| −0.170 | 2.53×10¹⁷ | 0.2169 | 0.0281 | 0.0057 | 0.1562 | −0.0037 | 0.0013 |
| −0.150 | 5.48×10¹⁷ | 0.4698 | 0.0610 | 0.0123 | 0.3384 | −0.0079 | 0.0029 |
| −0.130 | 1.19×10¹⁸ | 1.0168 | 0.1319 | 0.0265 | 0.7324 | −0.0171 | 0.0062 |
| −0.110 | 2.57×10¹⁸ | 2.1974 | 0.2851 | 0.0573 | 1.5826 | −0.0370 | 0.0134 |
| −0.090 | 5.53×10¹⁸ | 4.7316 | 0.6137 | 0.1236 | 3.4073 | −0.0796 | 0.0287 |
| −0.070 | 1.18×10¹⁹ | 10.1132 | 1.3110 | 0.2644 | 7.2800 | −0.1698 | 0.0609 |
| −0.050 | 2.50×10¹⁹ | 21.2896 | 2.7562 | 0.5579 | 15.3135 | −0.3562 | 0.1264 |
| −0.030 | 5.13×10¹⁹ | 43.5297 | 5.6195 | 1.1456 | 31.2601 | −0.7236 | 0.2519 |

Between those rows, the 1.0×10¹⁷ holes per cm³ of a net doping of 10¹⁷ have this σ/τ, in the same unit:

```
    0.085710     0.011123     0.002236
    0.011123     0.061740    -0.001443
    0.002236    -0.001443     0.000523
```

Dividing by ne²/mₑ = 0.2818, also in that unit, gives 1/m in 1/mₑ:

```
    0.30414     0.03947     0.00793
    0.03947     0.21908    -0.00512
    0.00793    -0.00512     0.00185
```

Its principal masses are 3.1 along (0.93, 0.36, 0.02), 4.9 along [−1 1 0] and over 30 along [−1 0 2]. The conductivity mass of grains side by side is their harmonic mean, 5.71 mₑ. The Fermi level lies 0.194 eV from the edge, inside the gap, where one parabolic band of free electrons would hold 1.38×10¹⁶ per cm³. The density-of-states mass is therefore (1.00×10¹⁷/1.38×10¹⁶)^(2/3) = 3.74 mₑ.

With four different tenths of the k-points left out of the fit, though never the two at the edges, the conductivity mass is 5.693, 5.714, 5.717 and 5.708. Its largest change, 0.021 mₑ, is taken as the error from the sampling.

For electrons at 300 K, BoltzTraP2 returned these densities and conductivities, with σ/τ in 10¹⁶ S/(m s):

| Fermi level into the band (eV) | Electrons per cm³ | xx | xy | xz | yy | yz | zz |
| --- | --- | --- | --- | --- | --- | --- | --- |
| −0.288 | 1.17×10¹⁶ | 0.0029 | 0.0000 | 0.0001 | 0.0001 | 0.0000 | 0.0000 |
| −0.268 | 2.53×10¹⁶ | 0.0063 | 0.0001 | 0.0002 | 0.0003 | 0.0000 | 0.0000 |
| −0.248 | 5.48×10¹⁶ | 0.0136 | 0.0001 | 0.0004 | 0.0006 | 0.0000 | 0.0001 |
| −0.228 | 1.19×10¹⁷ | 0.0294 | 0.0003 | 0.0009 | 0.0013 | 0.0000 | 0.0002 |
| −0.208 | 2.57×10¹⁷ | 0.0637 | 0.0006 | 0.0019 | 0.0027 | 0.0000 | 0.0003 |
| −0.188 | 5.58×10¹⁷ | 0.1381 | 0.0014 | 0.0041 | 0.0059 | −0.0001 | 0.0007 |
| −0.168 | 1.21×10¹⁸ | 0.2992 | 0.0029 | 0.0090 | 0.0128 | −0.0001 | 0.0016 |
| −0.148 | 2.62×10¹⁸ | 0.6479 | 0.0063 | 0.0195 | 0.0277 | −0.0003 | 0.0034 |
| −0.128 | 5.66×10¹⁸ | 1.4011 | 0.0137 | 0.0421 | 0.0600 | −0.0006 | 0.0073 |
| −0.108 | 1.22×10¹⁹ | 3.0217 | 0.0295 | 0.0908 | 0.1295 | −0.0014 | 0.0156 |
| −0.088 | 2.63×10¹⁹ | 6.4783 | 0.0631 | 0.1946 | 0.2781 | −0.0030 | 0.0331 |
| −0.068 | 5.59×10¹⁹ | 13.7190 | 0.1327 | 0.4123 | 0.5912 | −0.0066 | 0.0686 |

Between those rows, the 1.0×10¹⁷ electrons per cm³ of a net doping of 10¹⁷ have this σ/τ, in the same unit:

```
    0.024771     0.000243     0.000744
    0.000243     0.001060    -0.000011
    0.000744    -0.000011     0.000129
```

Dividing by ne²/mₑ = 0.2818, also in that unit, gives 1/m in 1/mₑ:

```
    0.08790     0.00086     0.00264
    0.00086     0.00376    -0.00004
    0.00264    -0.00004     0.00046
```

Its principal masses are 11 along [1 0 0], over 30 along [−1 2 0] and over 30 along [−1 0 2]. The conductivity mass of grains side by side is their harmonic mean, 32.6 mₑ, which says only that the band is flat and its carriers are localised. The Fermi level lies 0.233 eV from the edge, inside the gap, where one parabolic band of free electrons would hold 3.11×10¹⁵ per cm³. The density-of-states mass is therefore (1.00×10¹⁷/3.11×10¹⁵)^(2/3) = 10.1 mₑ.

With four different tenths of the k-points left out of the fit, though never the two at the edges, the conductivity mass is 32.57, 32.75, 32.85 and 32.66. Its largest change, 0.28 mₑ, is taken as the error from the sampling. BoltzTraP2's four fits and sums, for both carriers, took 12 s on 4 CPUs (AMD EPYC).

Hotter carriers reach further from the edge, where a band is no longer a parabola and other valleys begin:

| Carriers | T (K) | Lightest | Middle | Heaviest | Conductivity mass | Density-of-states mass |
| --- | --- | --- | --- | --- | --- | --- |
| holes | 300 | 3.13 | 4.90 | over 30 | 5.71 | 3.74 |
| holes | 600 | 3.81 | 6.52 | over 30 | 7.19 | 3.54 |
| holes | 900 | 4.70 | 8.10 | over 30 | 8.90 | 3.35 |
| electrons | 300 | 11.4 | over 30 | over 30 | over 30 | 10.1 |
| electrons | 600 | 18.0 | over 30 | over 30 | over 30 | 8.39 |
| electrons | 900 | 25.0 | over 30 | over 30 | over 30 | 7.45 |

### The undoped crystal

A band holds carriers as N = 2(m kT/2πħ²)^(3/2) levels at its edge would, with m the density-of-states mass above. Heat then excites nᵢ = √(N_c N_v) exp(−E_g/2kT) of each kind. The gap is 0.678 eV, as these bands have it, with no hybrid's correction, which may make nᵢ too high, and is kept at its value for atoms at rest.

| T (K) | N_c (per cm³) | N_v (per cm³) | E_g/2kT | nᵢ (per cm³) | Fermi level above the valence top (eV) |
| --- | --- | --- | --- | --- | --- |
| 300 | 8.07×10²⁰ | 1.82×10²⁰ | 13.12 | 7.71×10¹⁴ | 0.320 |
| 600 | 1.73×10²¹ | 4.73×10²⁰ | 6.56 | 1.28×10¹⁸ | 0.306 |
| 900 | 2.65×10²¹ | 8.01×10²⁰ | 4.37 | 1.84×10¹⁹ | 0.293 |

### Limits

A mass's error bar is its largest change when a tenth of the k-points is left out of the fit. That covers the sampling alone, and not the functional or the model. Any open shell's filling is the one in which the run settled, and wasn't compared with others. No Boltzmann mobility is given. Moments that heat has disordered would scatter the carriers and change their bands, which this calculation leaves out. Whether the crystal can be doped is a question for its defects.

## Thermoelectric transport in Li2Pb3XeO9 (S667)

The bands are VASP's, in r²SCAN, with a Hubbard U where the polymorph has one.

The values are those of state S667, which stands for the polymorph. The bands, and any rates of scattering, are those of the calculation of the carriers.

### From the bands alone

The Seebeck coefficient S is the mean entropy that a carrier takes with it, over its charge. It depends on how the time between collisions changes with energy, and not on its size, so with few carriers, all of one kind, the bands nearly settle it. Rigid bands are filled to each doping. Two simple models show how much it hangs on the scattering: one time for all carriers, and a rate in proportion to the density of states, as sound waves give. σ/τ is the conductivity for each second of that one time. A mean S is tr(σS)/tr σ, in which each direction counts by its conductivity, so off-diagonal terms can put it outside the three entries shown. The second model's rate can turn the sign of S, which is that model's doing and no prediction. Where heat excites about as many carriers as the doping gives, electrons and holes cancel in S, which then hangs on the gap and on the ratio of their times.

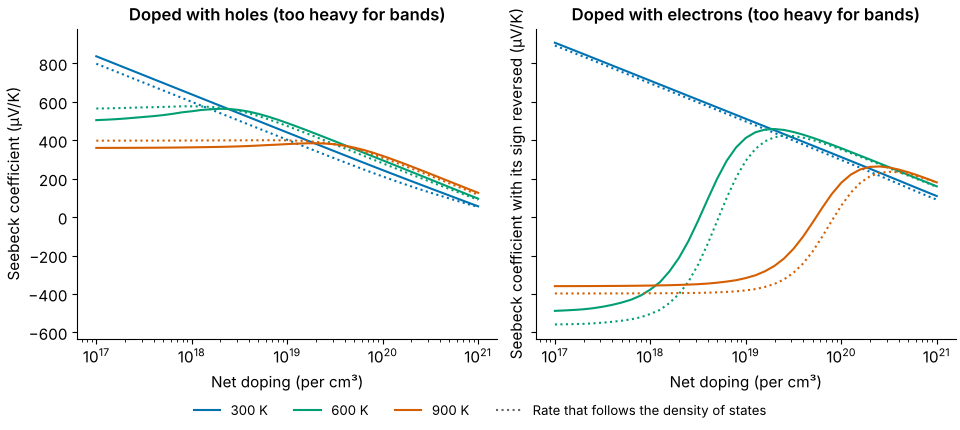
The Seebeck coefficient of Li2Pb3XeO9 (S667) from its bands alone, for grains side by side. Solid lines give every carrier the same time between collisions, and dotted ones a rate of scattering in proportion to the density of states. Where the carriers are too heavy for bands, the values are only formal.

With holes, which are too heavy for band transport, so that these are formal values, BoltzTraP2's sums give the following, with S in μV/K:

| T (K) | Net doping per cm³ | Fermi level into the band (eV) | S xx | S yy | S zz | Mean S | Mean S in the second model | σ/τ (S/(m s)) |
| --- | --- | --- | --- | --- | --- | --- | --- | --- |
| 300 | 10¹⁷ | −0.194 | +841 | +832 | +788 | +837 | +798 | 4.93×10¹⁴ |
| 300 | 3×10¹⁷ | −0.166 | +746 | +737 | +694 | +742 | +704 | 1.48×10¹⁵ |
| 300 | 10¹⁸ | −0.134 | +643 | +633 | +590 | +639 | +600 | 4.93×10¹⁵ |
| 300 | 3×10¹⁸ | −0.106 | +548 | +539 | +496 | +544 | +505 | 1.48×10¹⁶ |
| 300 | 10¹⁹ | −0.074 | +445 | +435 | +393 | +440 | +402 | 4.92×10¹⁶ |
| 300 | 3×10¹⁹ | −0.045 | +351 | +341 | +300 | +346 | +309 | 1.47×10¹⁷ |
| 300 | 10²⁰ | −0.010 | +250 | +238 | +203 | +244 | +211 | 4.82×10¹⁷ |
| 300 | 3×10²⁰ | +0.028 | +162 | +144 | +123 | +154 | +131 | 1.38×10¹⁸ |
| 300 | 10²¹ | +0.096 | +72 | +30 | +45 | +56 | +53 | 3.78×10¹⁸ |
| 600 | 10¹⁷ | −0.304 | +435 | +635 | +478 | +505 | +565 | 5.91×10¹⁵ |
| 600 | 3×10¹⁷ | −0.300 | +459 | +632 | +495 | +520 | +571 | 6.27×10¹⁵ |
| 600 | 10¹⁸ | −0.286 | +513 | +616 | +529 | +551 | +576 | 7.83×10¹⁵ |
| 600 | 3×10¹⁸ | −0.254 | +552 | +571 | +541 | +559 | +555 | 1.39×10¹⁶ |
| 600 | 10¹⁹ | −0.198 | +496 | +482 | +474 | +490 | +474 | 3.98×10¹⁶ |
| 600 | 3×10¹⁹ | −0.141 | +407 | +389 | +384 | +399 | +382 | 1.17×10¹⁷ |
| 600 | 10²⁰ | −0.076 | +304 | +285 | +283 | +295 | +280 | 3.84×10¹⁷ |
| 600 | 3×10²⁰ | −0.011 | +209 | +189 | +194 | +200 | +188 | 1.10×10¹⁸ |
| 600 | 10²¹ | +0.083 | +101 | +90 | +112 | +96 | +90 | 3.08×10¹⁸ |
| 900 | 10¹⁷ | −0.292 | +310 | +459 | +374 | +360 | +398 | 6.54×10¹⁶ |
| 900 | 3×10¹⁷ | −0.292 | +311 | +458 | +375 | +361 | +398 | 6.56×10¹⁶ |
| 900 | 10¹⁸ | −0.290 | +315 | +457 | +377 | +363 | +399 | 6.66×10¹⁶ |
| 900 | 3×10¹⁸ | −0.286 | +324 | +454 | +382 | +368 | +399 | 6.96×10¹⁶ |
| 900 | 10¹⁹ | −0.271 | +347 | +443 | +394 | +380 | +399 | 8.13×10¹⁶ |
| 900 | 3×10¹⁹ | −0.234 | +365 | +408 | +393 | +380 | +380 | 1.25×10¹⁷ |
| 900 | 10²⁰ | −0.155 | +315 | +327 | +333 | +319 | +309 | 3.22×10¹⁷ |
| 900 | 3×10²⁰ | −0.064 | +226 | +237 | +249 | +229 | +219 | 9.02×10¹⁷ |
| 900 | 10²¹ | +0.058 | +116 | +145 | +163 | +126 | +117 | 2.59×10¹⁸ |

With four different tenths of the k-points left out of the fit, the mean S at 300 K and 10¹⁹ holes per cm³ is +440.2, +440.5, +440.3 and +440.3.

With electrons, which are too heavy for band transport, so that these are formal values, BoltzTraP2's sums give the following, with S in μV/K:

| T (K) | Net doping per cm³ | Fermi level into the band (eV) | S xx | S yy | S zz | Mean S | Mean S in the second model | σ/τ (S/(m s)) |
| --- | --- | --- | --- | --- | --- | --- | --- | --- |
| 300 | 10¹⁷ | −0.233 | −907 | −924 | −826 | −907 | −893 | 8.66×10¹³ |
| 300 | 3×10¹⁷ | −0.204 | −813 | −838 | −731 | −814 | −800 | 2.60×10¹⁴ |
| 300 | 10¹⁸ | −0.173 | −709 | −735 | −628 | −710 | −696 | 8.65×10¹⁴ |
| 300 | 3×10¹⁸ | −0.145 | −614 | −641 | −533 | −615 | −602 | 2.59×10¹⁵ |
| 300 | 10¹⁹ | −0.113 | −511 | −537 | −429 | −511 | −498 | 8.64×10¹⁵ |
| 300 | 3×10¹⁹ | −0.085 | −416 | −442 | −334 | −417 | −403 | 2.58×10¹⁶ |
| 300 | 10²⁰ | −0.052 | −311 | −338 | −230 | −312 | −297 | 8.51×10¹⁶ |
| 300 | 3×10²⁰ | −0.021 | −215 | −242 | −134 | −216 | −199 | 2.46×10¹⁷ |
| 300 | 10²¹ | +0.022 | −109 | −125 | −40 | −110 | −91 | 6.91×10¹⁷ |
| 600 | 10¹⁷ | −0.370 | +409 | +638 | +460 | +488 | +559 | 5.57×10¹⁵ |
| 600 | 3×10¹⁷ | −0.366 | +381 | +640 | +440 | +469 | +550 | 5.27×10¹⁵ |
| 600 | 10¹⁸ | −0.353 | +257 | +643 | +345 | +377 | +504 | 4.48×10¹⁵ |
| 600 | 3×10¹⁸ | −0.321 | −107 | +590 | +18 | +44 | +269 | 3.77×10¹⁵ |
| 600 | 10¹⁹ | −0.265 | −460 | +120 | −388 | −412 | −293 | 6.20×10¹⁵ |
| 600 | 3×10¹⁹ | −0.209 | −452 | −335 | −405 | −446 | −423 | 1.66×10¹⁶ |
| 600 | 10²⁰ | −0.146 | −359 | −355 | −316 | −358 | −351 | 5.41×10¹⁶ |
| 600 | 3×10²⁰ | −0.086 | −265 | −271 | −225 | −265 | −260 | 1.57×10¹⁷ |
| 600 | 10²¹ | −0.014 | −160 | −166 | −133 | −160 | −158 | 4.67×10¹⁷ |
| 900 | 10¹⁷ | −0.385 | +309 | +459 | +374 | +359 | +398 | 6.51×10¹⁶ |
| 900 | 3×10¹⁷ | −0.385 | +308 | +459 | +373 | +359 | +397 | 6.48×10¹⁶ |
| 900 | 10¹⁸ | −0.384 | +305 | +460 | +371 | +356 | +397 | 6.39×10¹⁶ |
| 900 | 3×10¹⁸ | −0.379 | +294 | +463 | +364 | +350 | +395 | 6.13×10¹⁶ |
| 900 | 10¹⁹ | −0.365 | +247 | +470 | +332 | +317 | +381 | 5.38×10¹⁶ |
| 900 | 3×10¹⁹ | −0.327 | +76 | +470 | +195 | +178 | +299 | 4.28×10¹⁶ |
| 900 | 10²⁰ | −0.250 | −238 | +275 | −160 | −179 | −60 | 5.07×10¹⁶ |
| 900 | 3×10²⁰ | −0.165 | −269 | −118 | −245 | −260 | −236 | 1.18×10¹⁷ |
| 900 | 10²¹ | −0.061 | −181 | −184 | −175 | −181 | −179 | 3.51×10¹⁷ |

With four different tenths of the k-points left out of the fit, the mean S at 300 K and 10¹⁹ electrons per cm³ is −511.1, −510.5, −510.6 and −510.8.

### Limits

The error bar on a Seebeck coefficient from the bands alone is its largest change when a tenth of the k-points is left out of the fit. That covers the sampling alone, and not the functional or the model. No Hubbard term is added. The moments were started opposed, as in the lowest of the calculated orders that fit this cell, and the cell ended with 0.0 μB. That state is kept at every temperature. Any open shell's filling is the one in which the run settled, and wasn't compared with others. No power factor is given. Moments that heat has disordered would scatter the carriers and change their bands, which this calculation leaves out. The holes are so heavy that they may hop, and the Seebeck coefficient of a band then doesn't apply. The electrons are so heavy that they may hop, and the Seebeck coefficient of a band then doesn't apply. The bands are taken as rigid, and as they are at 0 K. Whether the crystal can be doped so far, or survives these temperatures, isn't decided here.
